# Simulated properties of Sm4Au3Br11, polymorph S8

The nominal charges in Sm4Au3Br11 are Sm +2, Au +1 and Br -1. A structure search gave the polymorphs and their orderings their names. “The learned potential” is the interatomic potential of that search. Our DFT code, like VASP, is a plane-wave DFT code. These logs supplement a report on the compound, whose other calculations supply the inputs that aren't derived here.

S8, an ordered state, as partly relaxed in r²SCAN+rVV10 with no U, in fractional coordinates:
P1; a 6.770, b 8.336, c 19.980, α 83.8, β 84.0, γ 72.4
Sm 0.144 0.503 0.601
Sm 0.243 0.281 0.377
Sm 0.236 0.781 0.372
Sm 0.163 0.999 0.593
Sm 0.249 0.091 0.143
Sm 0.110 0.690 0.831
Sm 0.253 0.599 0.142
Sm 0.099 0.213 0.825
Au 0.656 0.992 0.041
Au 0.977 0.141 0.999
Au 0.657 0.645 0.055
Au 0.588 0.344 0.033
Au 0.335 0.217 0.972
Au 0.341 0.886 0.009
Br 0.401 0.704 0.517
Br 0.402 0.214 0.518
Br 0.478 0.273 0.204
Br 0.127 0.677 0.988
Br 0.425 0.363 0.848
Br 0.917 0.918 0.146
Br 0.937 0.425 0.132
Br 0.395 0.880 0.853
Br 0.466 0.772 0.216
Br 0.910 0.526 0.742
Br 0.848 0.018 0.791
Br 0.844 0.495 0.908
Br 0.336 0.694 0.693
Br 0.555 0.959 0.365
Br 0.043 0.115 0.282
Br 0.838 0.838 0.605
Br 0.992 0.573 0.458
Br 0.994 0.074 0.453
Br 0.335 0.168 0.692
Br 0.555 0.458 0.363
Br 0.043 0.600 0.284
Br 0.838 0.314 0.606
Sm has 5 to 8 Br at 2.85–3.33 Å; Au has 1 to 4 Br at 2.67–3.72 Å (uncounted ones from 3.30).
By those neighbours, the Sm polyhedra share corners, edges and faces with one another and form sheets; the Au polyhedra share corners and edges with one another and form isolated groups and chains. All the bonds between cations and anions together form a three-dimensional network.

A calculation below may use another cell or other axes, or relax the structure again.

## Magnetism of Sm4Au3Br11, polymorph S8

These runs look for the magnetic ground state. They fix a Hubbard U, try several fillings of the open shells, and go on to compare spin orders where there are any to compare.

Starting structure, polymorph S8, from a relaxation in r²SCAN+rVV10 that didn't meet its tolerances
atoms  volume (Å³ an atom)
36     29.593

Our DFT code, linear response in r²SCAN+U, polymorph S8, in a first state, with U in = Sm 4.0 eV, cell repeated 1×1×1
Crystal: 36 atoms, lattice volume = 1065.349 Å³
The response gave no U.

Our DFT code, linear response in r²SCAN+U, polymorph S8, in the lowest state of the search below, with U in = Sm 4.0 eV, cell repeated 1×1×1
Crystal: 36 atoms, lattice volume = 1065.349 Å³
The response gave no U.

Mean energy of the shell's filled levels (eV), polymorph S8, and the U at which r²SCAN+U meets HSE06: U in + (HSE06 − at U in) / (at U in + 1 − at U in)
element  measured from                       HSE06   at U in  at U in + 1  U (eV)
Sm       the mean of the filled Br p levels  -0.704  -0.815   -1.312       3.78

U by element, polymorph S8. The U used comes from the state before the last search, as the mean over that element's sites, and the last column is how far it moves when recalculated in that search's lowest state
element  U used (eV)  from                           change (eV)
Sm       4.0          not calculated: a trial value  -0.22

Occupation-matrix control in r²SCAN+U, polymorph S8, Sm with 5 electrons: 26 of 38 starts converged (its two orbital bases give 37 distinct high-spin fillings), and the lowest 10 are listed.

start                                           above lowest (eV an ion)  gap (eV)  moments (μB)
↑ z3 x(y2-z2) y(z2-x2) z(x2-y2) xyz, ↓ none     0.0000                    0.00      Sm |m| 5.23 to 5.44
↑ y3 z3 x(y2-z2) y(z2-x2) z(x2-y2) xyz, ↓ none  0.0004                    0.00      Sm |m| 5.23 to 5.44
↑ z3 yz2 xyz x(x2-3y2) y(3x2-y2), ↓ none        0.0013                    0.00      Sm |m| 5.23 to 5.43
↑ y3 z3 x(y2-z2) y(z2-x2) xyz, ↓ none           0.0029                    0.00      Sm |m| 5.23 to 5.44
↑ x3 y3 z3 x(y2-z2) xyz, ↓ none                 0.0035                    0.00      Sm |m| 5.23 to 5.44
↑ z3 yz2 z(x2-y2) xyz x(x2-3y2), ↓ none         0.0037                    0.00      Sm |m| 5.23 to 5.43
↑ x3 z3 y(z2-x2) z(x2-y2) xyz, ↓ none           0.0042                    0.00      Sm |m| 5.23 to 5.44
↑ y3 z3 x(y2-z2) z(x2-y2) xyz, ↓ none           0.0053                    0.00      Sm |m| 5.23 to 5.44
↑ xz2 yz2 z(x2-y2) xyz y(3x2-y2), ↓ none        0.0064                    0.00      Sm |m| 5.23 to 5.44
↑ x3 y3 z3 z(x2-y2) xyz, ↓ none                 0.0079                    0.00      Sm |m| 5.23 to 5.43

The routes to the ground state at that U, polymorph S8. Each is named for its start, which the run is free to leave. The fillings tried have the nominal charge's count of electrons, or one within an electron of it. Where none of them beat the state that the search began with, an element's lowest filling is that state's
route                          E (eV)         gap (eV)  moments (μB)
lowest of all                  -206543.27131  0.0       Sm +5.29,+5.25,+5.29,+5.23,+5.44,+5.32,+5.42,+5.33
each element's lowest filling  -206543.27131  0.0       Sm +5.29,+5.25,+5.29,+5.23,+5.44,+5.32,+5.42,+5.33
Our code's search              -206535.25047  0.0       Sm -0.88,-3.02,+5.40,+5.33,-3.25,-5.35,+1.56,-5.36
U-ramping                      not converged            none

Unlike fillings after relaxation of the cell and atoms in r²SCAN+U+D4, polymorph S8. The spin orders are calculated on filling 1
state      atoms  volume (Å³ an atom)  space group  E (eV)         gap (eV)  moments (μB)
filling 1  36     29.679               P1           -206547.22578  0.0       Sm +5.27,+5.23,+5.28,+5.20,+5.44,+5.33,+5.45,+5.33
filling 2  36     29.664               P1           -206547.20873  0.0       Sm +5.27,+5.24,+5.26,+5.20,+5.45,+5.32,+5.45,+5.32
filling 3  36     29.962               P1           -206542.50874  0.006     Sm +5.34,+5.26,+5.32,+5.25,+5.55,+1.00,+1.00,+5.56

The same in HSE06+D4, polymorph S8
state      E (eV)         gap (eV)  moments (μB)
filling 1  -206221.58513  0.0       Sm +5.27,+5.19,+5.27,+5.17,+5.43,+5.30,+5.45,+5.31

The primitive cell to which the supercells and wavevectors below refer, and its spins, polymorph S8
a =   6.8135  -0.0170  -0.0193  (Å; length 6.814)
b =   2.5175   7.9116  -0.0025  (Å; length 8.302)
c =   2.0471   1.6100  19.8002  (Å; length 19.971)
element  fractional position   moment (μB)
Sm       0.1423 0.5030 0.5999  +5.28
Sm       0.2388 0.2879 0.3733  +5.23
Sm       0.2426 0.7853 0.3705  +5.28
Sm       0.1636 0.9990 0.5913  +5.20
Sm       0.2467 0.0905 0.1427  +5.44
Sm       0.1095 0.6904 0.8299  +5.33
Sm       0.2526 0.5991 0.1405  +5.45
Sm       0.1000 0.2137 0.8255  +5.33

Collinear spin orders in r²SCAN+U, polymorph S8, with the occupation matrices held (which in tests changed such energies by up to about a third): the lowest 14 of 31, each against parallel spins in its own supercell (rows of the matrix on the primitive cell)
supercell    spins             above parallel (meV a primitive cell)  gap (eV)
101/010/002  dddddddduuuuuuuu  0.342                                  0.01
100/010/002  uuuuududdddddddd  3.118                                  0.00
101/010/002  ddddududdddddddd  3.379                                  0.00
101/010/002  ddddududuuuududu  6.351                                  0.00
100/010/001  uuuududu          6.595                                  0.00
100/010/001  uddddddu          8.533                                  0.00
100/010/001  uddduudu          9.547                                  0.00
100/010/001  uuududud          10.113                                 0.00
100/011/002  udududuududududd  11.001                                 0.00
101/010/002  dddduuuuuuuudddd  11.301                                 0.00
100/010/001  ududuuuu          11.610                                 0.00
100/010/001  uuuudduu          13.513                                 0.00
101/011/002  dudddduduuduuudu  14.330                                 0.00
101/011/002  dduududduudduduu  14.592                                 0.00

The order that is called the lowest from here on, polymorph S8
uuuuuuuu in 100/010/001

Heisenberg fit, E = −Σ J s·s′ over pairs of unit spins within 7.0 Å, polymorph S8: 31 orders, rms energy 16.887 meV, rms miss of an order that is left out 3.533 meV
pair   distance (Å)  pairs a cell  J (meV)         error (meV)
Sm–Sm  3.99–4.07     2             1.279           0.339
Sm–Sm  4.13–4.23     5             0.644           0.145
Sm–Sm  4.32–4.32     1             1.734           0.506
Sm–Sm  4.80–4.90     3             1.345           0.204
Sm–Sm  4.95–5.04     6             0.646           0.135
Sm–Sm  5.08–5.12     2             0.518           0.279
Sm–Sm  5.20–5.20     1             0.196           0.387
Sm–Sm  6.31–6.31     1             not determined
Sm–Sm  6.44–6.44     1             not determined
Sm–Sm  6.71–6.80     3             not determined
Sm–Sm  6.81–6.86     11            0.030           0.050
Sm–Sm  6.95–6.95     2             not determined

Our DFT code, HSE06, polymorph S8, the lowest order, run in supercell 101/010/002
Crystal: 72 atoms, lattice volume = 2136.907 Å³
Magnetization: 85.0000 μB (438.5000 up, 353.5000 down)
Absolute magnetization: 88.2228 μB (∫|ρ↑−ρ↓|, with the PAW one-centre terms)
E sigma→0 (E₀):  -412422.960691 eV

Our DFT code, HSE06, polymorph S8, a rival (dddddddduuuuuuuu in 101/010/002), run in supercell 101/010/002
Crystal: 72 atoms, lattice volume = 2136.907 Å³
Magnetization: 0.0000 μB (396.0000 up, 396.0000 down)
Absolute magnetization: 87.8700 μB (∫|ρ↑−ρ↓|, with the PAW one-centre terms)
E sigma→0 (E₀):  -412422.980191 eV

Classical Monte Carlo on the fitted couplings, without anisotropy, polymorph S8. Those that aren't determined keep the damped fit's own values. The order parameter m is the root of the spins' share in their strongest wavevector, and the other columns are the largest cell's. χ is from the net moment's mean square with nothing subtracted, so in a cell with a net moment it grows with the cell
T (K)  m, 384 spins  m, 768 spins  m, 3840 spins  C (k_B a spin)  χ (μB/T a spin)  net moment / saturation  wavevector
1.72   0.861         0.872         0.873          1.08            1.08e+04         0.873                    0 0 0
2.12   0.837         0.839         0.844          1.16            8.14e+03         0.844                    0 0 0
2.82   0.749         0.763         0.775          1.12            5.18e+03         0.775                    0 0 0
3.74   0.643         0.673         0.699          1.13            3.17e+03         0.699                    0 0 0
4.96   0.516         0.538         0.526          1.21            1.36e+03         0.525                    0 0 0
6.14   0.461         0.431         0.277          1.14            121              0.166                    0.083 0 0
8.15   0.396         0.325         0.177          1.26            21.8             0.080                    0.083 0 0
10.1   0.342         0.253         0.133          1.16            10.7             0.061                    0.083 0 0
13.4   0.280         0.210         0.104          0.80            2.91             0.037                    0.083 0 0.75
17.7   0.257         0.190         0.092          0.46            1.34             0.029                    0.25 0 0

Peaks in that Monte Carlo, polymorph S8
spins  peak of m's variance (K)  maximum of smoothed C (K)  its height (k_B a spin)
384    3.9                       8.74                       1.35
768    5.31                      7.59                       1.39
3840   5.71                      7.59                       1.42
peak of m's variance for 8 sets of couplings drawn from the fit's errors, each cooled through half as many temperatures, 384 spins (K): 8.39, 5.56, 5.12, 6.44, 8.17, 5.11, 7.44, 4.78
their standard deviation (K): 1.45
m at the lowest temperature (0.389 K), from the smallest cell to the largest: 0.972, 0.972, 0.974
the largest cell's strongest wavevector at the 40 temperatures below the peak: 0 0 0 at 40
its highest m there: 0.974

The lowest order after its own relaxation in r²SCAN+U+D4, polymorph S8
state         atoms  volume (Å³ an atom)  space group  E (eV)         gap (eV)  moments (μB)
lowest order  36     29.679               P1           -206547.22578  0.0       Sm +5.27,+5.23,+5.28,+5.20,+5.44,+5.33,+5.45,+5.33

On the last structure of an unfinished relaxation in HSE06+D4, polymorph S8 (36 atoms, P1, 28.825 Å³ an atom). The gaps are between the points of a coarse k-mesh, and so are upper limits
method and order        E (eV)         gap (eV)  net moment (μB)  moments (μB)
HSE06+D4, lowest order  -206221.70042  0.056     42.0             Sm +5.27,+5.16,+5.27,+5.13,+5.37,+5.26,+5.42,+5.26
that relaxation stopped short, so this isn't the hybrid's own structure

The lowest order's own cell after that relaxation, and its moments over 0.3 μB, polymorph S8
a =   6.7539  -0.0005  -0.0201  (Å; length 6.754)
b =   2.5145   7.8530   0.0014  (Å; length 8.246)
c =   2.0303   1.6124  19.5600  (Å; length 19.731)
element  fractional position   moment (μB)
Sm       0.1432 0.5020 0.6006  +5.27
Sm       0.2391 0.2874 0.3730  +5.16
Sm       0.2414 0.7856 0.3705  +5.27
Sm       0.1640 0.9985 0.5914  +5.13
Sm       0.2542 0.0890 0.1413  +5.37
Sm       0.1068 0.6904 0.8314  +5.26
Sm       0.2535 0.5989 0.1404  +5.42
Sm       0.1009 0.2125 0.8277  +5.26

### Limits

An order is the lowest only among the collinear ones that were tried, and on the one state of the open shells that they started from. Any temperature is for classical spins with fitted couplings. For an open f shell that isn't half filled, those leave out the shell's large anisotropy, and the temperature is no prediction.

## Thermal expansion and heat capacity of polymorph S8

The phonons here are calculated in the learned interatomic potential that was used for the structure search.

A harmonic crystal doesn't expand. A real one does because its frequencies change with strain, so that straining it can lower the phonons' free energy at the cost of some elastic energy. Two routes are taken. The first expands to first order about the static structure, which gives every direction. The second finds the least of the free energy over several volumes, which also gives the bulk modulus against temperature, but it keeps the static shape of the cell at each volume. Neither includes the change of frequency that the phonons' own amplitudes bring.

### Polymorph S8

The structure (P1, 36 atoms) was taken from DFT and relaxed again in the learned potential, since phonons need a structure at rest in the forces that are used. Its volume went from 29.593 to 28.302 Å³ per atom, a change of −4.4%, and the furthest that an atom moved within the cell was 0.374 Å. The conventional cell is then a = 6.810, b = 8.140 and c = 19.532 Å, with α = 83.1°, β = 82.0° and γ = 72.5°.

The force constants come from moving each of the 36 atoms of the primitive cell by ±0.02 Å along three axes, in a supercell of 1512 atoms whose shortest repeat is 36.2 Å. On a mesh of 12×10×4 wave vectors, which avoids Γ, the frequencies reach 5.89 THz and average 3.12 THz. The lowest is 0.12 THz, so none is imaginary.

The mesh's modes are spread as follows, per atom of the crystal. Each mode is divided among the elements by their shares of its kinetic energy.

| Frequency (THz) | All | Br | Sm | Au |
| --- | --- | --- | --- | --- |
| 0.00 to 0.20 | 0.0009 | 0.0004 | 0.0003 | 0.0003 |
| 0.20 to 0.39 | 0.0083 | 0.0027 | 0.0019 | 0.0037 |
| 0.39 to 0.59 | 0.0372 | 0.0082 | 0.0056 | 0.0234 |
| 0.59 to 0.79 | 0.0543 | 0.0205 | 0.0143 | 0.0195 |
| 0.79 to 0.98 | 0.0788 | 0.0313 | 0.0216 | 0.0259 |
| 0.98 to 1.18 | 0.0917 | 0.0368 | 0.0274 | 0.0275 |
| 1.18 to 1.37 | 0.1105 | 0.0435 | 0.0353 | 0.0317 |
| 1.37 to 1.57 | 0.1225 | 0.0433 | 0.0400 | 0.0392 |
| 1.57 to 1.77 | 0.0990 | 0.0380 | 0.0282 | 0.0328 |
| 1.77 to 1.96 | 0.1176 | 0.0578 | 0.0318 | 0.0279 |
| 1.96 to 2.16 | 0.1044 | 0.0545 | 0.0243 | 0.0256 |
| 2.16 to 2.36 | 0.1358 | 0.0859 | 0.0266 | 0.0233 |
| 2.36 to 2.55 | 0.1447 | 0.0992 | 0.0304 | 0.0151 |
| 2.55 to 2.75 | 0.1481 | 0.1006 | 0.0299 | 0.0176 |
| 2.75 to 2.95 | 0.1275 | 0.0838 | 0.0259 | 0.0178 |
| 2.95 to 3.14 | 0.1166 | 0.0767 | 0.0212 | 0.0186 |
| 3.14 to 3.34 | 0.1087 | 0.0811 | 0.0133 | 0.0143 |
| 3.34 to 3.53 | 0.1381 | 0.1073 | 0.0161 | 0.0147 |
| 3.53 to 3.73 | 0.1581 | 0.1295 | 0.0188 | 0.0098 |
| 3.73 to 3.93 | 0.1353 | 0.1120 | 0.0154 | 0.0079 |
| 3.93 to 4.12 | 0.1757 | 0.1399 | 0.0256 | 0.0102 |
| 4.12 to 4.32 | 0.1133 | 0.0775 | 0.0229 | 0.0129 |
| 4.32 to 4.52 | 0.1122 | 0.0763 | 0.0250 | 0.0108 |
| 4.52 to 4.71 | 0.1337 | 0.0861 | 0.0324 | 0.0151 |
| 4.71 to 4.91 | 0.1010 | 0.0638 | 0.0315 | 0.0058 |
| 4.91 to 5.11 | 0.0971 | 0.0598 | 0.0276 | 0.0098 |
| 5.11 to 5.30 | 0.0807 | 0.0436 | 0.0256 | 0.0115 |
| 5.30 to 5.50 | 0.0586 | 0.0320 | 0.0262 | 0.0003 |
| 5.50 to 5.70 | 0.0537 | 0.0151 | 0.0118 | 0.0268 |
| 5.70 to 5.89 | 0.0361 | 0.0261 | 0.0096 | 0.0004 |

#### Heat capacity and entropy

With x = hν/kT, a mode adds k·x²eˣ/(eˣ − 1)² to the heat capacity, k[x/(eˣ − 1) − ln(1 − e⁻ˣ)] to the entropy, and hν/2 + kT ln(1 − e⁻ˣ) to the free energy. These are averaged over the mesh, and given per atom. The mean square frequency is 11.61 THz², which corresponds to a Debye temperature of (h/k)·√(5⟨ν²⟩/3) = 211 K.

| T (K) | Free energy (meV) | Energy (meV) | Entropy (k) | Cv (k) | Cv (J/(g K)) |
| --- | --- | --- | --- | --- | --- |
| 0 | 19.35 | 19.35 | 0.0000 | 0.0000 | 0.0000 |
| 30 | 18.96 | 20.15 | 0.4600 | 0.8316 | 0.0601 |
| 40 | 18.44 | 21.03 | 0.7535 | 1.2218 | 0.0883 |
| 50 | 17.65 | 22.24 | 1.0636 | 1.5597 | 0.1127 |
| 75 | 14.54 | 26.28 | 1.8169 | 2.1365 | 0.1544 |
| 100 | 9.89 | 31.25 | 2.4787 | 2.4478 | 0.1769 |
| 125 | 3.93 | 36.73 | 3.0454 | 2.6229 | 0.1895 |
| 150 | −3.17 | 42.50 | 3.5337 | 2.7283 | 0.1971 |
| 200 | −20.20 | 54.53 | 4.3362 | 2.8412 | 0.2053 |
| 250 | −40.31 | 66.91 | 4.9768 | 2.8965 | 0.2093 |
| 300 | −62.93 | 79.46 | 5.5078 | 2.9274 | 0.2115 |
| 350 | −87.66 | 92.12 | 5.9606 | 2.9464 | 0.2129 |
| 400 | −114.21 | 104.84 | 6.3549 | 2.9588 | 0.2138 |
| 450 | −142.36 | 117.61 | 6.7039 | 2.9673 | 0.2144 |
| 500 | −171.93 | 130.41 | 7.0169 | 2.9735 | 0.2148 |
| 600 | −234.80 | 156.07 | 7.5598 | 2.9815 | 0.2154 |
| 700 | −301.98 | 181.79 | 8.0198 | 2.9864 | 0.2158 |
| 800 | −372.85 | 207.54 | 8.4188 | 2.9896 | 0.2160 |
| 900 | −446.94 | 233.31 | 8.7711 | 2.9918 | 0.2162 |
| 1000 | −523.91 | 259.10 | 9.0864 | 2.9933 | 0.2163 |

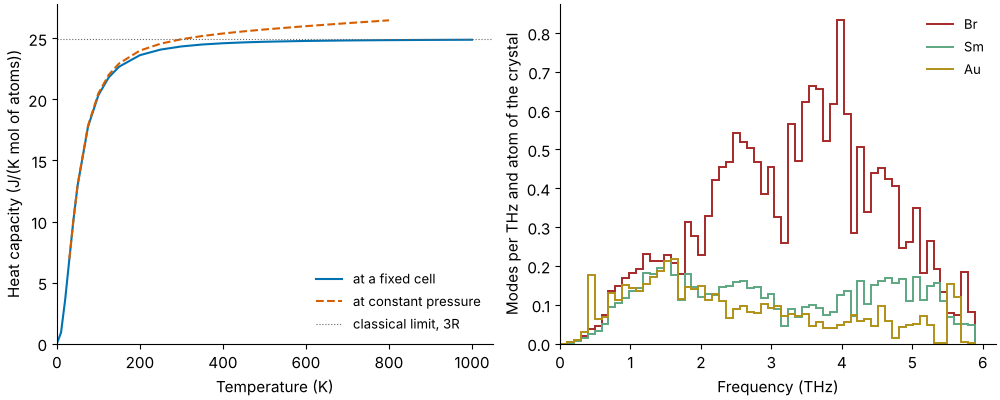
The lattice's heat capacity in S8 (left), and the density of the phonons from which it comes, divided among the elements by their shares of each mode's kinetic energy (right). The curve at constant pressure ends before the strain from warming passes 1.7% in the mean or 3% in one direction.

#### Stiffness

The cell was strained by ±0.6% in each of the six Voigt directions, with shears as engineering strains, and its atoms were relaxed each time. x, y and z are the Cartesian axes in which the conventional cell's unit vectors are a = (1.000, −0.006, 0.016), b = (0.306, 0.952, 0.005), c = (0.124, 0.080, 0.989). Stresses are in GPa, and positive in tension.

| Strain | xx | yy | zz | yz | xz | xy | Energy (meV/atom) | Largest shift (Å) |
| --- | --- | --- | --- | --- | --- | --- | --- | --- |
| +xx | 0.202 | 0.111 | 0.076 | 0.007 | 0.003 | 0.033 | 0.108 | 0.028 |
| −xx | −0.212 | −0.118 | −0.083 | −0.005 | −0.002 | −0.038 | 0.115 | 0.029 |
| +yy | 0.112 | 0.352 | 0.117 | 0.003 | 0.003 | 0.070 | 0.188 | 0.032 |
| −yy | −0.118 | −0.364 | −0.123 | −0.001 | −0.004 | −0.070 | 0.192 | 0.030 |
| +zz | 0.079 | 0.117 | 0.352 | −0.006 | 0.006 | 0.029 | 0.191 | 0.016 |
| −zz | −0.079 | −0.122 | −0.379 | 0.007 | −0.008 | −0.030 | 0.199 | 0.016 |
| +yz | 0.005 | 0.001 | −0.008 | 0.104 | 0.019 | 0.000 | 0.055 | 0.009 |
| −yz | −0.007 | −0.003 | 0.005 | −0.104 | −0.019 | 0.000 | 0.058 | 0.009 |
| +xz | 0.001 | 0.003 | 0.006 | 0.019 | 0.044 | 0.003 | 0.024 | 0.013 |
| −xz | −0.004 | −0.004 | −0.008 | −0.019 | −0.043 | −0.003 | 0.026 | 0.013 |
| +xy | 0.035 | 0.068 | 0.028 | 0.001 | 0.004 | 0.069 | 0.040 | 0.018 |
| −xy | −0.036 | −0.073 | −0.030 | 0.000 | −0.003 | −0.069 | 0.040 | 0.019 |

Each column of the stiffness is the difference between two such stresses over 0.012. So C₁₁ = (0.202 − (−0.212))/0.012 = 34.5 GPa. Making the matrix symmetric and giving it the relaxed structure's symmetry changes no entry by more than 0.1 GPa.

| C (GPa) | xx | yy | zz | yz | xz | xy |
| --- | --- | --- | --- | --- | --- | --- |
| xx | 34.5 | 19.2 | 13.2 | 1.0 | 0.4 | 5.9 |
| yy | 19.2 | 59.7 | 20.0 | 0.4 | 0.6 | 11.7 |
| zz | 13.2 | 20.0 | 60.8 | −1.0 | 1.1 | 4.8 |
| yz | 1.0 | 0.4 | −1.0 | 17.3 | 3.1 | 0.0 |
| xz | 0.4 | 0.6 | 1.1 | 3.1 | 7.3 | 0.6 |
| xy | 5.9 | 11.7 | 4.8 | 0.0 | 0.6 | 11.5 |

Its least eigenvalue is 6.2 GPa, so it resists every strain. Its inverse is the compliance S, and one over the sum of S's upper left nine entries is the static bulk modulus under even pressure, 22.3 GPa.

#### Grüneisen parameters

The force constants were calculated again in each of the twelve strained cells. A mode with eigenvector e and angular frequency ω then has γᵢ = −⟨e|∂D/∂εᵢ|e⟩/(2ω²) = −∂ln ω/∂εᵢ, where D is the dynamical matrix, and its volume parameter is the mean of γ along x, y and z. The optical modes at Γ are these. Modes within 0.005 THz share their mean. No separate long-range electric term is added to the phonons, so the splitting of longitudinal from transverse optical modes is missing at Γ and rough near it.

| Mode | THz | Mostly | γ xx | γ yy | γ zz | γ volume |
| --- | --- | --- | --- | --- | --- | --- |
| 4 | 0.50 | Au 41% | 3.06 | 2.09 | 1.98 | 2.38 |
| 5 | 0.65 | Au 49% | 2.43 | 1.87 | 2.71 | 2.33 |
| 6 | 0.72 | Br 50% | 1.24 | 1.95 | 4.39 | 2.53 |
| 7 | 0.88 | Br 51% | 0.44 | 1.17 | 2.72 | 1.44 |
| 8 | 0.96 | Au 53% | −1.83 | 0.50 | 2.51 | 0.39 |
| 9 | 0.96 | Au 51% | 1.84 | 2.79 | 4.39 | 3.01 |
| 10 | 1.12 | Au 61% | −0.88 | 0.81 | 3.94 | 1.29 |
| 11 | 1.15 | Br 50% | 0.83 | 2.60 | 2.35 | 1.93 |
| 12 | 1.21 | Au 43% | −0.04 | 0.31 | 2.14 | 0.80 |
| 13 | 1.27 | Br 50% | 1.50 | 1.67 | 2.09 | 1.75 |
| 14 | 1.30 | Br 37% | 1.29 | 1.39 | 2.87 | 1.85 |
| 15 | 1.33 | Sm 36% | −0.11 | 0.18 | 2.20 | 0.76 |
| 16 | 1.41 | Au 36% | −0.04 | 0.78 | 1.84 | 0.86 |
| 17 | 1.46 | Br 42% | 0.29 | 1.05 | 1.56 | 0.97 |
| 18 | 1.47 | Br 45% | 0.29 | 1.05 | 1.56 | 0.97 |
| 19 | 1.49 | Sm 45% | 0.14 | 1.49 | 0.85 | 0.83 |
| 20 | 1.58 | Au 68% | −0.39 | 0.35 | 1.71 | 0.56 |
| 21 | 1.64 | Au 54% | 0.99 | 1.53 | 3.99 | 2.17 |
| 22 | 1.73 | Sm 52% | 1.04 | 1.14 | 2.10 | 1.43 |
| 23 | 1.79 | Br 50% | 1.06 | 0.36 | 2.99 | 1.47 |
| 24 | 1.83 | Br 58% | 0.64 | 1.18 | 4.23 | 2.02 |
| 25 | 1.91 | Br 56% | −0.02 | 0.81 | 2.10 | 0.97 |
| 26 | 1.94 | Au 46% | 1.53 | 0.74 | 2.42 | 1.56 |
| 27 | 1.99 | Au 42% | 0.42 | 1.82 | 2.67 | 1.64 |
| 28 | 2.02 | Br 38% | 0.64 | 1.23 | 2.83 | 1.56 |
| 29 | 2.07 | Br 47% | 1.08 | 0.70 | 1.60 | 1.13 |
| 30 | 2.15 | Br 70% | 0.97 | 1.95 | 2.69 | 1.87 |
| 31 | 2.20 | Br 70% | 1.17 | 0.43 | 2.35 | 1.32 |
| 32 | 2.22 | Au 59% | 1.05 | 0.70 | 1.64 | 1.13 |
| 33 | 2.24 | Br 72% | 1.03 | 1.84 | 1.56 | 1.48 |
| 34 | 2.31 | Br 81% | 1.16 | 1.79 | 2.79 | 1.91 |
| 35 | 2.39 | Br 76% | 1.05 | 1.51 | 2.71 | 1.76 |
| 36 | 2.42 | Br 57% | 1.42 | 1.09 | 3.79 | 2.10 |
| 37 | 2.47 | Br 71% | 0.95 | 0.99 | 2.51 | 1.49 |
| 38 | 2.52 | Br 72% | 1.28 | 1.25 | 2.89 | 1.81 |
| 39 | 2.56 | Br 63% | 0.54 | 0.81 | 2.09 | 1.15 |
| 40 | 2.60 | Br 72% | 0.94 | 0.95 | 2.83 | 1.57 |
| 41 | 2.62 | Br 76% | 0.90 | 1.33 | 2.03 | 1.42 |
| 42 | 2.65 | Br 84% | 1.08 | 1.52 | 1.09 | 1.23 |
| 43 | 2.72 | Br 65% | 0.92 | 1.56 | 1.92 | 1.47 |
| 44 | 2.76 | Br 78% | 1.16 | 1.41 | 2.51 | 1.69 |
| 45 | 2.78 | Br 78% | 0.88 | 1.23 | 2.30 | 1.47 |
| 46 | 2.80 | Br 73% | 1.07 | 1.17 | 1.53 | 1.26 |
| 47 | 2.82 | Br 64% | 0.68 | 1.13 | 1.77 | 1.19 |
| 48 | 2.89 | Br 54% | 1.06 | 0.62 | 1.76 | 1.15 |
| 49 | 2.93 | Br 50% | 1.02 | 1.66 | 1.30 | 1.33 |
| 50 | 2.98 | Br 66% | 0.71 | 0.79 | 2.04 | 1.18 |
| 51 | 2.98 | Br 69% | 0.71 | 0.79 | 2.04 | 1.18 |
| 52 | 3.05 | Br 80% | 0.83 | 1.26 | 2.05 | 1.38 |
| 53 | 3.09 | Br 58% | 1.26 | 1.16 | 1.18 | 1.20 |
| 54 | 3.15 | Br 66% | 0.95 | 1.20 | 2.21 | 1.46 |
| 55 | 3.22 | Br 68% | 0.63 | 1.12 | 1.85 | 1.20 |
| 56 | 3.26 | Br 96% | 0.86 | 1.13 | 0.46 | 0.82 |
| 57 | 3.29 | Br 83% | 0.60 | 0.89 | 1.38 | 0.96 |
| 58 | 3.34 | Br 87% | 0.96 | 1.52 | 1.18 | 1.22 |
| 59 | 3.38 | Br 75% | 0.78 | 1.36 | 1.24 | 1.13 |
| 60 | 3.42 | Br 89% | 0.84 | 1.17 | 0.72 | 0.91 |
| 61 | 3.46 | Br 76% | 0.78 | 0.87 | 1.71 | 1.12 |
| 62 | 3.50 | Br 73% | 0.76 | 1.36 | 0.71 | 0.94 |
| 63 | 3.52 | Br 61% | 0.55 | 1.35 | 0.87 | 0.92 |
| 64 | 3.55 | Br 78% | 0.56 | 1.48 | 0.37 | 0.80 |
| 65 | 3.57 | Br 70% | 0.57 | 0.75 | 0.93 | 0.75 |
| 66 | 3.61 | Br 77% | 0.54 | 1.18 | 0.71 | 0.81 |
| 67 | 3.65 | Br 77% | 0.54 | 1.08 | 0.86 | 0.83 |
| 68 | 3.67 | Br 67% | 0.73 | 1.26 | 0.78 | 0.92 |
| 69 | 3.71 | Br 61% | 0.69 | 1.16 | 0.67 | 0.84 |
| 70 | 3.74 | Br 82% | 0.70 | 1.25 | 1.23 | 1.06 |
| 71 | 3.85 | Br 83% | 0.78 | 1.18 | 0.60 | 0.85 |
| 72 | 3.86 | Br 88% | 0.58 | 1.37 | 0.50 | 0.82 |
| 73 | 3.91 | Br 79% | 0.68 | 1.25 | 0.60 | 0.84 |
| 74 | 3.93 | Br 76% | 0.64 | 1.30 | 0.82 | 0.92 |
| 75 | 3.98 | Br 78% | 0.76 | 1.24 | 0.80 | 0.93 |
| 76 | 4.00 | Br 83% | 0.67 | 1.38 | 0.85 | 0.97 |
| 77 | 4.02 | Br 85% | 0.70 | 1.33 | 1.00 | 1.01 |
| 78 | 4.04 | Br 73% | 0.70 | 1.45 | 0.63 | 0.92 |
| 79 | 4.06 | Br 83% | 0.55 | 1.41 | 0.97 | 0.97 |
| 80 | 4.09 | Br 60% | 0.90 | 1.35 | 0.77 | 1.01 |
| 81 | 4.13 | Br 81% | 0.66 | 1.38 | 1.08 | 1.04 |
| 82 | 4.19 | Br 56% | 1.02 | 1.37 | 0.95 | 1.12 |
| 83 | 4.22 | Br 73% | 0.65 | 1.14 | 0.94 | 0.91 |
| 84 | 4.26 | Br 76% | 0.60 | 1.02 | 1.24 | 0.95 |
| 85 | 4.28 | Br 71% | 0.60 | 1.12 | 0.91 | 0.88 |
| 86 | 4.38 | Br 57% | 0.87 | 1.15 | 0.71 | 0.91 |
| 87 | 4.43 | Br 74% | 0.55 | 1.39 | 0.66 | 0.87 |
| 88 | 4.46 | Br 72% | 0.48 | 1.15 | 0.88 | 0.83 |
| 89 | 4.55 | Br 73% | 0.74 | 0.91 | 1.11 | 0.92 |
| 90 | 4.57 | Br 82% | 0.27 | 1.18 | 1.08 | 0.85 |
| 91 | 4.60 | Br 70% | 1.01 | 0.96 | 1.57 | 1.18 |
| 92 | 4.66 | Br 86% | 0.60 | 1.36 | 0.52 | 0.83 |
| 93 | 4.67 | Br 73% | 0.62 | 1.19 | 1.00 | 0.94 |
| 94 | 4.77 | Br 60% | 0.51 | 1.23 | 0.75 | 0.83 |
| 95 | 4.77 | Br 77% | 0.51 | 1.23 | 0.75 | 0.83 |
| 96 | 4.86 | Br 56% | 0.44 | 1.53 | 0.60 | 0.86 |
| 97 | 4.98 | Br 79% | 0.38 | 0.41 | 2.08 | 0.96 |
| 98 | 5.00 | Br 70% | 0.32 | 1.29 | 0.28 | 0.63 |
| 99 | 5.03 | Br 55% | 0.39 | 1.27 | 0.29 | 0.65 |
| 100 | 5.10 | Br 57% | 0.09 | 1.27 | 0.28 | 0.55 |
| 101 | 5.24 | Au 42% | 0.34 | 0.71 | 1.19 | 0.75 |
| 102 | 5.24 | Au 48% | 0.48 | 1.05 | 0.81 | 0.78 |
| 103 | 5.28 | Br 57% | 0.20 | 1.24 | 0.78 | 0.74 |
| 104 | 5.35 | Sm 57% | 0.39 | 1.27 | 0.31 | 0.66 |
| 105 | 5.45 | Br 58% | 0.28 | 1.11 | 0.76 | 0.72 |
| 106 | 5.50 | Au 97% | 2.18 | 1.43 | 0.98 | 1.53 |
| 107 | 5.58 | Br 61% | 0.12 | 0.87 | 0.68 | 0.56 |
| 108 | 5.81 | Br 70% | 0.15 | 0.75 | 1.20 | 0.70 |

Over the whole mesh, with the branches numbered by frequency at each wave vector:

| Branch | Range (THz) | Mean γ | Its standard deviation | Heat capacity at 300 K (k) | Mostly |
| --- | --- | --- | --- | --- | --- |
| 1 | 0.12 to 0.50 | 5.60 | 1.93 | 1.000 | Au 76% |
| 2 | 0.15 to 0.76 | 2.08 | 0.72 | 0.999 | Br 39% |
| 3 | 0.27 to 0.83 | 2.03 | 1.00 | 0.999 | Br 38% |
| 4 | 0.48 to 0.91 | 1.92 | 0.78 | 0.999 | Br 37% |
| 5 | 0.57 to 0.97 | 2.00 | 0.81 | 0.998 | Br 41% |
| 6 | 0.74 to 1.02 | 1.74 | 0.67 | 0.998 | Br 38% |
| 7 | 0.85 to 1.07 | 1.62 | 0.63 | 0.998 | Br 40% |
| 8 | 0.91 to 1.13 | 1.61 | 0.46 | 0.998 | Br 42% |
| 9 | 0.98 to 1.20 | 1.44 | 0.43 | 0.997 | Br 40% |
| 10 | 1.04 to 1.24 | 1.45 | 0.35 | 0.997 | Br 41% |
| 11 | 1.11 to 1.30 | 1.35 | 0.33 | 0.997 | Br 40% |
| 12 | 1.19 to 1.34 | 1.23 | 0.33 | 0.997 | Br 39% |
| 13 | 1.23 to 1.38 | 1.28 | 0.36 | 0.996 | Br 39% |
| 14 | 1.28 to 1.43 | 1.04 | 0.32 | 0.996 | Br 35% |
| 15 | 1.32 to 1.47 | 1.03 | 0.35 | 0.996 | Br 36% |
| 16 | 1.38 to 1.54 | 1.13 | 0.30 | 0.995 | Br 36% |
| 17 | 1.42 to 1.56 | 1.11 | 0.21 | 0.995 | Br 35% |
| 18 | 1.46 to 1.60 | 1.28 | 0.24 | 0.995 | Br 36% |
| 19 | 1.50 to 1.66 | 1.20 | 0.29 | 0.995 | Br 36% |
| 20 | 1.54 to 1.70 | 1.15 | 0.30 | 0.994 | Br 35% |
| 21 | 1.61 to 1.77 | 1.37 | 0.30 | 0.994 | Br 38% |
| 22 | 1.68 to 1.81 | 1.26 | 0.30 | 0.993 | Br 47% |
| 23 | 1.76 to 1.87 | 1.38 | 0.24 | 0.993 | Br 48% |
| 24 | 1.80 to 1.90 | 1.49 | 0.32 | 0.993 | Br 51% |
| 25 | 1.85 to 1.96 | 1.33 | 0.30 | 0.992 | Br 51% |
| 26 | 1.88 to 2.02 | 1.36 | 0.25 | 0.992 | Br 47% |
| 27 | 1.93 to 2.08 | 1.45 | 0.16 | 0.992 | Br 45% |
| 28 | 1.99 to 2.12 | 1.51 | 0.20 | 0.991 | Br 49% |
| 29 | 2.05 to 2.16 | 1.57 | 0.22 | 0.991 | Br 54% |
| 30 | 2.11 to 2.20 | 1.61 | 0.23 | 0.990 | Br 64% |
| 31 | 2.14 to 2.24 | 1.62 | 0.19 | 0.990 | Br 65% |
| 32 | 2.18 to 2.27 | 1.45 | 0.17 | 0.989 | Br 58% |
| 33 | 2.22 to 2.32 | 1.52 | 0.19 | 0.989 | Br 61% |
| 34 | 2.27 to 2.35 | 1.58 | 0.17 | 0.989 | Br 66% |
| 35 | 2.31 to 2.41 | 1.62 | 0.24 | 0.988 | Br 66% |
| 36 | 2.34 to 2.45 | 1.55 | 0.24 | 0.988 | Br 70% |
| 37 | 2.36 to 2.47 | 1.51 | 0.21 | 0.987 | Br 70% |
| 38 | 2.41 to 2.52 | 1.59 | 0.21 | 0.987 | Br 70% |
| 39 | 2.44 to 2.59 | 1.42 | 0.18 | 0.987 | Br 68% |
| 40 | 2.48 to 2.61 | 1.40 | 0.15 | 0.986 | Br 68% |
| 41 | 2.50 to 2.64 | 1.38 | 0.13 | 0.986 | Br 69% |
| 42 | 2.54 to 2.68 | 1.38 | 0.13 | 0.986 | Br 65% |
| 43 | 2.57 to 2.72 | 1.38 | 0.15 | 0.985 | Br 67% |
| 44 | 2.60 to 2.76 | 1.40 | 0.19 | 0.985 | Br 70% |
| 45 | 2.65 to 2.78 | 1.48 | 0.24 | 0.984 | Br 69% |
| 46 | 2.69 to 2.81 | 1.33 | 0.12 | 0.984 | Br 68% |
| 47 | 2.76 to 2.84 | 1.30 | 0.11 | 0.983 | Br 67% |
| 48 | 2.79 to 2.90 | 1.30 | 0.10 | 0.983 | Br 63% |
| 49 | 2.84 to 2.94 | 1.24 | 0.08 | 0.982 | Br 63% |
| 50 | 2.88 to 2.98 | 1.23 | 0.11 | 0.982 | Br 67% |
| 51 | 2.94 to 3.01 | 1.17 | 0.12 | 0.981 | Br 67% |
| 52 | 2.99 to 3.06 | 1.22 | 0.10 | 0.981 | Br 69% |
| 53 | 3.02 to 3.11 | 1.25 | 0.09 | 0.980 | Br 66% |
| 54 | 3.05 to 3.18 | 1.21 | 0.12 | 0.980 | Br 62% |
| 55 | 3.11 to 3.25 | 1.13 | 0.11 | 0.979 | Br 65% |
| 56 | 3.19 to 3.31 | 1.02 | 0.19 | 0.978 | Br 79% |
| 57 | 3.24 to 3.33 | 1.06 | 0.14 | 0.977 | Br 78% |
| 58 | 3.27 to 3.37 | 1.11 | 0.10 | 0.977 | Br 78% |
| 59 | 3.31 to 3.43 | 1.10 | 0.11 | 0.976 | Br 75% |
| 60 | 3.35 to 3.47 | 1.02 | 0.08 | 0.975 | Br 81% |
| 61 | 3.40 to 3.52 | 0.98 | 0.10 | 0.975 | Br 78% |
| 62 | 3.44 to 3.55 | 1.03 | 0.09 | 0.974 | Br 75% |
| 63 | 3.46 to 3.59 | 1.01 | 0.09 | 0.974 | Br 80% |
| 64 | 3.51 to 3.61 | 1.00 | 0.07 | 0.973 | Br 82% |
| 65 | 3.54 to 3.63 | 0.95 | 0.09 | 0.973 | Br 82% |
| 66 | 3.59 to 3.66 | 0.96 | 0.12 | 0.972 | Br 83% |
| 67 | 3.63 to 3.70 | 0.97 | 0.11 | 0.972 | Br 82% |
| 68 | 3.66 to 3.75 | 0.95 | 0.10 | 0.971 | Br 80% |
| 69 | 3.68 to 3.78 | 0.90 | 0.09 | 0.971 | Br 83% |
| 70 | 3.71 to 3.82 | 0.93 | 0.09 | 0.970 | Br 81% |
| 71 | 3.79 to 3.88 | 0.87 | 0.08 | 0.969 | Br 83% |
| 72 | 3.81 to 3.92 | 0.90 | 0.06 | 0.969 | Br 84% |
| 73 | 3.84 to 3.94 | 0.91 | 0.06 | 0.968 | Br 82% |
| 74 | 3.89 to 3.97 | 0.89 | 0.07 | 0.968 | Br 83% |
| 75 | 3.92 to 3.99 | 0.90 | 0.05 | 0.967 | Br 84% |
| 76 | 3.96 to 4.02 | 0.91 | 0.07 | 0.967 | Br 83% |
| 77 | 3.99 to 4.03 | 0.93 | 0.06 | 0.966 | Br 82% |
| 78 | 4.02 to 4.09 | 0.89 | 0.06 | 0.966 | Br 76% |
| 79 | 4.06 to 4.13 | 0.93 | 0.07 | 0.965 | Br 74% |
| 80 | 4.09 to 4.17 | 0.95 | 0.07 | 0.965 | Br 71% |
| 81 | 4.12 to 4.24 | 0.93 | 0.09 | 0.964 | Br 68% |
| 82 | 4.18 to 4.29 | 0.96 | 0.09 | 0.963 | Br 67% |
| 83 | 4.22 to 4.33 | 0.97 | 0.07 | 0.962 | Br 70% |
| 84 | 4.26 to 4.40 | 0.89 | 0.06 | 0.961 | Br 69% |
| 85 | 4.29 to 4.46 | 0.89 | 0.11 | 0.960 | Br 67% |
| 86 | 4.35 to 4.50 | 0.88 | 0.06 | 0.960 | Br 66% |
| 87 | 4.40 to 4.54 | 0.88 | 0.06 | 0.959 | Br 70% |
| 88 | 4.43 to 4.60 | 0.91 | 0.08 | 0.958 | Br 65% |
| 89 | 4.47 to 4.62 | 0.94 | 0.07 | 0.957 | Br 63% |
| 90 | 4.51 to 4.66 | 0.94 | 0.08 | 0.956 | Br 67% |
| 91 | 4.54 to 4.68 | 0.94 | 0.11 | 0.956 | Br 66% |
| 92 | 4.57 to 4.73 | 0.91 | 0.10 | 0.955 | Br 68% |
| 93 | 4.61 to 4.76 | 0.89 | 0.09 | 0.954 | Br 67% |
| 94 | 4.66 to 4.81 | 0.87 | 0.07 | 0.953 | Br 66% |
| 95 | 4.77 to 4.85 | 0.89 | 0.16 | 0.952 | Br 69% |
| 96 | 4.81 to 4.90 | 0.76 | 0.13 | 0.951 | Br 53% |
| 97 | 4.87 to 4.99 | 0.83 | 0.16 | 0.950 | Br 58% |
| 98 | 4.92 to 5.05 | 0.87 | 0.16 | 0.948 | Br 63% |
| 99 | 4.99 to 5.08 | 0.81 | 0.18 | 0.948 | Br 65% |
| 100 | 5.03 to 5.16 | 0.70 | 0.15 | 0.946 | Br 53% |
| 101 | 5.06 to 5.24 | 0.72 | 0.13 | 0.945 | Br 50% |
| 102 | 5.12 to 5.34 | 0.66 | 0.07 | 0.943 | Br 53% |
| 103 | 5.17 to 5.39 | 0.67 | 0.07 | 0.942 | Br 58% |
| 104 | 5.26 to 5.49 | 0.67 | 0.04 | 0.941 | Br 59% |
| 105 | 5.30 to 5.64 | 0.72 | 0.21 | 0.938 | Br 47% |
| 106 | 5.35 to 5.72 | 1.00 | 0.44 | 0.937 | Au 53% |
| 107 | 5.55 to 5.81 | 0.82 | 0.34 | 0.935 | Br 45% |
| 108 | 5.72 to 5.89 | 0.71 | 0.14 | 0.932 | Br 74% |

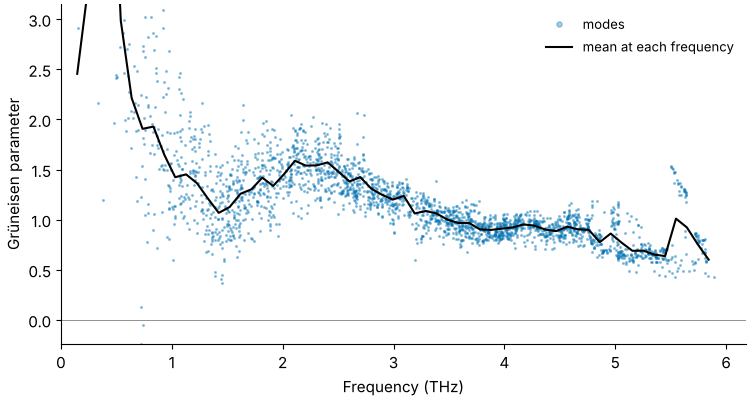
The volume Grüneisen parameters of 2,500 modes of S8 picked at random from the mesh, of which 22 lie outside the plot. A positive one softens as the crystal swells. Modes with a negative one hold 0.0% of the heat capacity at 300 K.

#### Expansion to first order

Warming at a fixed cell builds up a thermal pressure, positive in compression, whose slope with temperature is Σ c·γᵢ/V over the modes, where c is a mode's heat capacity. Letting the cell yield turns that into α = S·Σ c·γ/V. At 300 K, Cv = 2.9274 k per atom and V = 28.302 Å³ per atom, so Cv/V = 1.4281 MPa/K.

| Direction | γ, weighted by heat capacity | Thermal pressure's slope (MPa/K) | α (10⁻⁶/K) |
| --- | --- | --- | --- |
| xx | 0.755 | 1.078 | 12.24 |
| yy | 1.250 | 1.785 | 19.50 |
| zz | 1.623 | 2.317 | 30.31 |
| yz | −0.111 | −0.158 | −8.84 |
| xz | 0.021 | 0.030 | 2.33 |
| xy | 0.165 | 0.235 | −18.50 |

The first three add up to a volume coefficient of 62.0×10⁻⁶/K, and the shears are engineering strains. The tensor's principal values are 5.8, 23.2, 33.0×10⁻⁶/K. Zero-point motion alone swells the static cell by 0.38% in volume. The heat capacity at constant pressure adds T·V·α·C·α, which is 0.0709 k per atom at 300 K.

| T (K) | γ = αBV/Cv | α along a (10⁻⁶/K) | along b | along c | α volume | Volume over the static one (%) | Cp (J/(K mol of atoms)) |
| --- | --- | --- | --- | --- | --- | --- | --- |
| 30 | 1.423 | 4.80 | 1.32 | 12.91 | 25.91 | 0.413 | 6.925 |
| 40 | 1.264 | 6.46 | 3.09 | 16.99 | 33.79 | 0.443 | 10.182 |
| 50 | 1.172 | 7.80 | 4.88 | 19.98 | 40.02 | 0.480 | 13.009 |
| 75 | 1.065 | 9.88 | 8.28 | 24.34 | 49.79 | 0.593 | 17.858 |
| 100 | 1.022 | 10.91 | 10.24 | 26.42 | 54.75 | 0.725 | 20.505 |
| 125 | 1.001 | 11.46 | 11.37 | 27.53 | 57.45 | 0.865 | 22.018 |
| 150 | 0.989 | 11.79 | 12.06 | 28.17 | 59.06 | 1.011 | 22.950 |
| 200 | 0.977 | 12.13 | 12.81 | 28.85 | 60.76 | 1.311 | 24.000 |
| 250 | 0.971 | 12.30 | 13.18 | 29.18 | 61.59 | 1.617 | 24.567 |
| 300 | 0.968 | 12.39 | 13.38 | 29.36 | 62.05 | 1.926 | 24.930 |
| 350 | 0.967 | 12.44 | 13.51 | 29.48 | 62.33 | 2.237 | 25.192 |
| 400 | 0.965 | 12.48 | 13.59 | 29.55 | 62.51 | 2.550 | 25.399 |
| 450 | 0.964 | 12.50 | 13.65 | 29.60 | 62.64 | 2.862 | 25.574 |
| 500 | 0.964 | 12.52 | 13.69 | 29.63 | 62.73 | 3.176 | 25.728 |
| 600 | 0.963 | 12.55 | 13.74 | 29.68 | 62.85 | 3.804 | 26.001 |
| 700 | 0.963 | 12.56 | 13.78 | 29.71 | 62.92 | 4.433 | 26.247 |
| 800 | 0.962 | 12.57 | 13.80 | 29.73 | 62.97 | 5.062 | 26.478 |

Under 30 K the mesh is too coarse for the few modes that count. By 900 K the strain from warming has passed 1.7% in the mean or 3% in one direction, and a theory of first order gives no value.

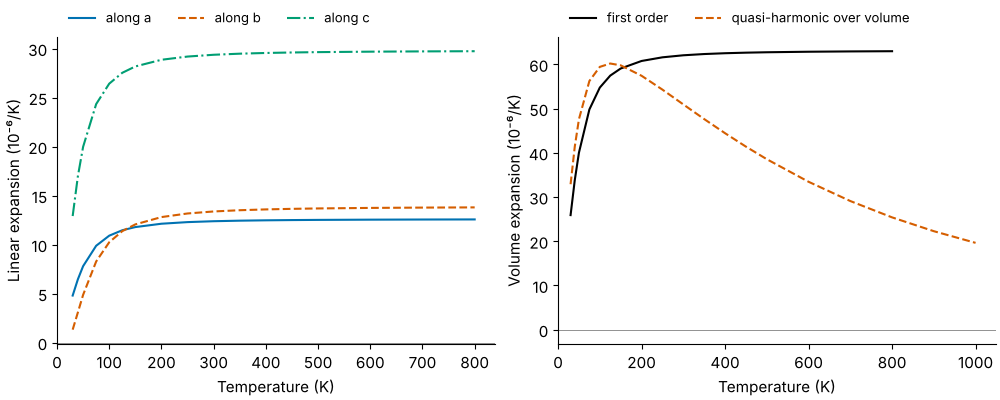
The coefficients of thermal expansion of S8, along the conventional cell's axes to first order (left) and of its volume (right). The first-order curves end before the strain from warming passes 1.7% in the mean or 3% in one direction. The quasi-harmonic curve ends where its least free energy leaves the volumes in the fit, or at 1,000 K.

#### The quasi-harmonic approximation over volume

At each of these volumes the cell's shape and the atoms were relaxed in the static potential, and the phonons were calculated again. Energies are in meV per atom, the static one being measured from the static minimum.

| Change (%) | Volume (Å³/atom) | Static energy | Static pressure (GPa) | Lowest mode (THz) | Mean (THz) | Phonons' free energy at 0 K | 300 K | 600 K | 900 K | In the fit |
| --- | --- | --- | --- | --- | --- | --- | --- | --- | --- | --- |
| −3.5 | 27.312 | 2.76 | 0.941 | 0.12 | 3.219 | 19.97 | −60.08 | −229.20 | −438.56 | no |
| −2.0 | 27.736 | 0.86 | 0.503 | 0.12 | 3.171 | 19.67 | −61.51 | −232.01 | −442.76 | no |
| −1.0 | 28.019 | 0.21 | 0.238 | 0.12 | 3.147 | 19.52 | −62.07 | −233.10 | −444.40 | yes |
| 0.0 | 28.302 | 0.00 | 0.000 | 0.12 | 3.119 | 19.35 | −62.93 | −234.81 | −446.95 | yes |
| 1.0 | 28.585 | 0.19 | −0.206 | 0.12 | 3.094 | 19.19 | −63.79 | −236.51 | −449.50 | yes |
| 2.0 | 28.868 | 0.71 | −0.375 | 0.11 | 3.072 | 19.06 | −64.68 | −238.28 | −452.15 | yes |
| 3.5 | 29.293 | 1.99 | −0.585 | 0.11 | 3.051 | 18.92 | −65.27 | −239.43 | −453.87 | yes |
| 5.0 | 29.717 | 3.79 | −0.773 | 0.10 | 3.028 | 18.79 | −65.98 | −240.83 | −455.97 | yes |
| 7.0 | 30.283 | 6.92 | −0.994 | 0.10 | 2.999 | 18.60 | −67.01 | −242.87 | −459.01 | no |
| 9.5 | 30.991 | 11.83 | −1.219 | 0.09 | 2.966 | 18.40 | −68.25 | −245.33 | −462.70 | no |

Modes that are imaginary or under 0.1 THz are left out of the sums, and take their entropy with them. So the fit uses the longest run of volumes round the static one in which a real lowest mode keeps a third of its frequency, the share that is left out changes by under 0.05%, the cell relaxed, and the results lie on smooth curves.

The static energy is fitted by a third-order Birch–Murnaghan curve, which gives the calculated pressures within 0.02 GPa, and the phonons' free energy by a parabola, which misses it at 300 K by at most 0.147 meV per atom. Their sum F is least at the equilibrium volume. There B = V·∂²F/∂V², α = (∂s/∂V)/B with s the entropy, and Cp = Cv + T·V·B·α².

| T (K) | Volume (Å³/atom) | B (GPa) | α volume (10⁻⁶/K) | The same to first order | Cp (J/(K mol of atoms)) |
| --- | --- | --- | --- | --- | --- |
| 0 | 28.4179 | 21.6 | 0.0 | 0.0 | 0.000 |
| 50 | 28.4549 | 21.7 | 47.6 | 40.0 | 13.071 |
| 75 | 28.4922 | 21.8 | 56.2 | 49.8 | 17.905 |
| 100 | 28.5338 | 21.9 | 59.4 | 54.7 | 20.529 |
| 125 | 28.5763 | 22.1 | 60.2 | 57.5 | 22.016 |
| 150 | 28.6196 | 22.2 | 59.8 | 59.1 | 22.920 |
| 200 | 28.7037 | 22.6 | 57.4 | 60.8 | 23.904 |
| 250 | 28.7839 | 23.0 | 54.3 | 61.6 | 24.395 |
| 300 | 28.8599 | 23.5 | 50.9 | 62.0 | 24.672 |
| 350 | 28.9308 | 24.1 | 47.6 | 62.3 | 24.842 |
| 400 | 28.9974 | 24.7 | 44.4 | 62.5 | 24.951 |
| 450 | 29.0598 | 25.4 | 41.4 | 62.6 | 25.022 |
| 500 | 29.1180 | 26.1 | 38.5 | 62.7 | 25.070 |
| 600 | 29.2229 | 27.6 | 33.4 | 62.9 | 25.122 |
| 700 | 29.3141 | 29.3 | 29.1 | 62.9 | 25.141 |
| 800 | 29.3940 | 31.1 | 25.4 | 63.0 | 25.144 |
| 900 | 29.4640 | 33.0 | 22.3 | none | 25.139 |
| 1000 | 29.5256 | 34.9 | 19.6 | none | 25.130 |

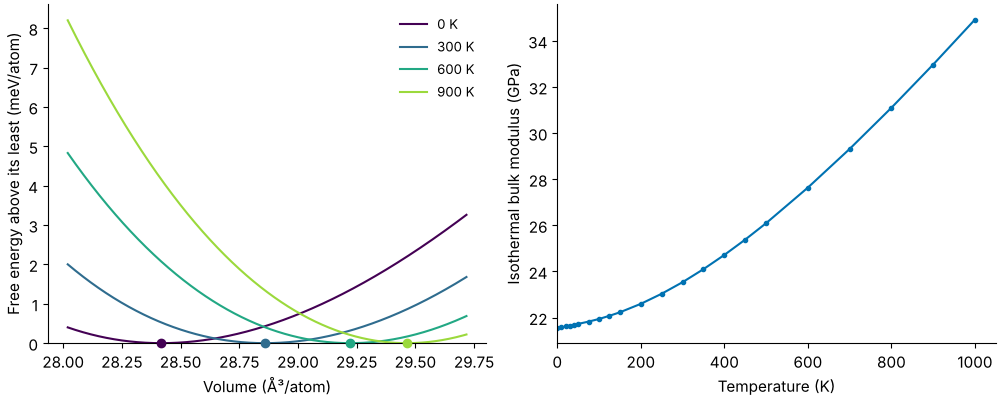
The fitted quasi-harmonic free energy of S8 against volume, each curve measured from its own lowest value, with a dot on each minimum that lies inside the range (left). The bulk modulus is the curvature at the minimum (right).

#### Error bars

The first-order calculation was repeated with a supercell of 648 atoms, a mesh of 8×8×2 and strains of ±1.0%. Its lowest mode is 0.19 THz. At 300 K the two runs give the following.

| Run | α along a (10⁻⁶/K) | along b | along c | α volume | γ = αBV/Cv | Static B (GPa) | Cp (J/(K mol of atoms)) | Entropy (J/(K mol of atoms)) |
| --- | --- | --- | --- | --- | --- | --- | --- | --- |
| Main | 12.39 | 13.38 | 29.36 | 62.05 | 0.97 | 22.29 | 24.93 | 45.79 |
| Repeated | 15.77 | 11.46 | 29.19 | 68.73 | 1.07 | 22.27 | 25.00 | 45.79 |

The fit over volume was repeated without an outer volume.

| Fit | B (GPa) | α volume (10⁻⁶/K) |
| --- | --- | --- |
| All volumes | 23.53 | 50.94 |
| Without the smallest | 24.14 | 50.39 |
| Without the largest | 24.93 | 46.73 |

| Value | Source | Arithmetic | Change |
| --- | --- | --- | --- |
| Volume expansion, first order (10⁻⁶/K) | supercell, mesh and strain | 68.73 − 62.05 | 6.68 |
| Volume expansion, first order (10⁻⁶/K) | the two theories | 50.94 − 62.05 | −11.11 |
| Volume expansion, quasi-harmonic over volume (10⁻⁶/K) | the two theories | 62.05 − 50.94 | 11.11 |
| Volume expansion, quasi-harmonic over volume (10⁻⁶/K) | the fit's range | 46.73 − 50.94 | −4.21 |
| Grüneisen parameter, αBV/Cv | supercell, mesh and strain | 1.07 − 0.97 | 0.10 |
| Grüneisen parameter, αBV/Cv | the two theories | −11.11 × 0.0156, which is BV/Cv in 10⁶ K | −0.17 |
| Cp (J/(K mol of atoms)) | supercell, mesh and strain | 25.00 − 24.93 | 0.07 |
| Cp (J/(K mol of atoms)) | the expansion's bar | 2 × 12.96/62.05 × 0.59, which is Cp − Cv | 0.25 |
| Vibrational entropy (J/(K mol of atoms)) | supercell, mesh and strain | 45.79 − 45.79 | 0.00 |
| Static bulk modulus (GPa) | supercell, mesh and strain | 22.27 − 22.29 | −0.02 |
| Bulk modulus, quasi-harmonic over volume (GPa) | the fit's range | 24.93 − 23.53 | 1.40 |

A value's bar is the root of the sum of the squares of its changes, and at least one in the last place that is printed.

### The polymorph's values

| At 300 K | Value | Error bar | The bar covers |
| --- | --- | --- | --- |
| Volume expansion, first order (10⁻⁶/K) | 62.0 | ±13.0 | supercell, mesh and strain; the two theories |
| Volume expansion, quasi-harmonic over volume (10⁻⁶/K) | 50.9 | ±11.9 | the two theories; the fit's range |
| Grüneisen parameter, αBV/Cv | 0.97 | ±0.20 | supercell, mesh and strain; the two theories |
| Cp (J/(K mol of atoms)) | 24.93 | ±0.26 | supercell, mesh and strain; the expansion's bar |
| Vibrational entropy (J/(K mol of atoms)) | 45.79 | ±0.01 | supercell, mesh and strain |
| Static bulk modulus (GPa) | 22.3 | ±0.1 | supercell, mesh and strain |
| Bulk modulus, quasi-harmonic over volume (GPa) | 23.5 | ±1.4 | the fit's range |
| Cp (J/(g K)) | 0.217 | ±0.002 | supercell, mesh and strain; the expansion's bar |
| Debye temperature of the hot limit, from the mean square frequency (K) | 211 | not calculated | nothing |

The linear expansion of S8 at 300 K, to first order and in 10⁻⁶/K, is:

| Run | Along a | Along b | Along c | Least principal value | Middle | Greatest |
| --- | --- | --- | --- | --- | --- | --- |
| Main | 12.4 | 13.4 | 29.4 | 5.8 | 23.2 | 33.0 |
| Repeated with other settings | 15.8 | 11.5 | 29.2 | 0.2 | 27.6 | 40.9 |

As a test, six supercells were drawn from the harmonic phonons' own distribution of displacements, with zero-point motion. This is the rms force that the harmonic constants miss in them, as a share of the whole, at the first of 100, 300 and 600 K where it passes 40%. The test's supercell is smaller than the phonons', and has harmonic constants of its own. A large share need not shift an element's mean frequency much.

| T (K) | All atoms of S8 | Br | Sm | Au |
| --- | --- | --- | --- | --- |
| 600 | 39% | 36% | 38% | 48% |

No bar covers anharmonicity beyond the quasi-harmonic level or the functional's error. For these phonons DFT's structure of S8 was relaxed afresh in the learned potential, which changed it by −4.4% in volume and up to 0.37 Å in an atom's place. The phonons are those of the result, which can differ from the search's structure too. The potential has no spins, so magnetic order, its heat capacity and its coupling to the lattice are left out. For Au in S8 48% of the rms force isn't harmonic at 600 K, so that element's motion is rough from there. No separate long-range electric term is added to the phonons, so the splitting of longitudinal from transverse optical modes is missing at Γ and rough near it. Values above room temperature assume that the phase survives. The electrons' heat capacity is left out.

The quasi-harmonic bulk modulus rises on warming here, which is suspect. The scan over volume keeps the shape of least static energy at each volume, and not that of least free energy. In another structure, where that was tested by freeing all six strains, it had left the expansion above 300 K too low. So the quasi-harmonic values are rough, most of all when hot.

## Thermal conductivity of the lattice of polymorph S8

The phonons here are calculated in the learned interatomic potential that was used for the structure search.

Phonons carry heat in two ways. Each mode travels as a particle until it is scattered, which gives κ = Σ c·v·v·τ/V from its heat capacity c, group velocity v and lifetime τ. Where branches lie closer together than their widths, heat also passes between them like a wave. That second part, the coherence, comes from the terms of the Green–Kubo formula that join two different branches at one wave vector, each weighted by a Lorentzian of their difference in frequency with the sum of their widths. It is negligible in simple crystals, but its share grows with temperature, and it can dominate in large or soft cells. Both need the modes' widths, and so the cubic part of the energy.

### Polymorph S8

The structure (36 atoms in the primitive cell) is at rest in the potential, and its harmonic constants come from a supercell of 1512 atoms.

#### How anharmonic it is

Six supercells were drawn at each temperature from the harmonic phonons' own distribution of displacements, with zero-point motion and without modes under 0.3 THz. The measure is the rms of the force that the harmonic constants miss, over the rms of the whole force. The test's supercell is smaller than the phonons', and has harmonic constants of its own. Perturbation theory is taken here to be rough where that passes 0.4.

| T (K) | All atoms | Br | Sm | Au |
| --- | --- | --- | --- | --- |
| 100 | 0.184 | 0.165 | 0.175 | 0.226 |
| 300 | 0.315 | 0.285 | 0.305 | 0.383 |
| 600 | 0.394 | 0.355 | 0.381 | 0.484 |

#### Third-order force constants

Each atom of the primitive cell was moved by ±0.03 Å along each axis, together with each atom within 6.48 Å of it, in a supercell of 180 atoms. That took 50,256 supercells. From the force F on a third atom, Φ = −[F(+,+) − F(+,−) − F(−,+) + F(−,−)]/(4h²), where h is the step. The constants were kept for the 26,010 ordered sets of three atoms, the first in the primitive cell, that all lie within that range of one another. They should not depend on the order of the three, and averaging over the orders changed them by 2.46%. They should also sum to zero over any one atom, since moving the whole crystal costs nothing. The cut-off breaks that rule slightly, and restoring it changed them by 1.58%.

#### Widths

A mode decays into two others, or merges with one, at a rate given by the golden rule, and its width is that rate over 2π. The sum runs over a mesh of 144 wave vectors, of which 74 are distinct, with tetrahedra for the conservation of energy. Natural isotopes add a width that doesn't depend on temperature. Widths here are full widths in THz, and a lifetime is τ = 1/(2π × width). These are the optical modes at Γ. The rule fails for a mode that is wider than its frequency, and overstates the isotopes' width in a flat branch. No separate long-range electric term is added to the phonons, so the splitting of longitudinal from transverse optical modes is missing at Γ and rough near it.

| Mode | THz | Width at 100 K | 300 K | 600 K | From isotopes | Lifetime at 300 K (ps) |
| --- | --- | --- | --- | --- | --- | --- |
| 4 | 0.50 | 0.0056 | 0.0176 | 0.0354 | 0.0000 | 9.03 |
| 5 | 0.65 | 0.0096 | 0.0305 | 0.0613 | 0.0000 | 5.22 |
| 6 | 0.72 | 0.0107 | 0.0340 | 0.0683 | 0.0000 | 4.68 |
| 7 | 0.88 | 0.0276 | 0.0856 | 0.1718 | 0.0000 | 1.86 |
| 8 | 0.96 | 0.0205 | 0.0654 | 0.1316 | 0.0001 | 2.43 |
| 9 | 0.96 | 0.0957 | 0.2918 | 0.5846 | 0.0000 | 0.545 |
| 10 | 1.12 | 0.0195 | 0.0629 | 0.1267 | 0.0000 | 2.53 |
| 11 | 1.15 | 0.0250 | 0.0794 | 0.1598 | 0.0002 | 2.00 |
| 12 | 1.21 | 0.0168 | 0.0550 | 0.1110 | 0.0001 | 2.89 |
| 13 | 1.27 | 0.0211 | 0.0685 | 0.1381 | 0.0003 | 2.31 |
| 14 | 1.30 | 0.0237 | 0.0759 | 0.1528 | 0.0001 | 2.09 |
| 15 | 1.33 | 0.0164 | 0.0538 | 0.1085 | 0.0003 | 2.95 |
| 16 | 1.41 | 0.0227 | 0.0729 | 0.1469 | 0.0002 | 2.18 |
| 17 | 1.46 | 0.0187 | 0.0604 | 0.1217 | 0.0003 | 2.62 |
| 18 | 1.47 | 0.0198 | 0.0649 | 0.1309 | 0.0002 | 2.45 |
| 19 | 1.49 | 0.0133 | 0.0440 | 0.0889 | 0.0009 | 3.54 |
| 20 | 1.58 | 0.0252 | 0.0798 | 0.1605 | 0.0001 | 1.99 |
| 21 | 1.64 | 0.0373 | 0.1171 | 0.2352 | 0.0003 | 1.36 |
| 22 | 1.73 | 0.0185 | 0.0614 | 0.1241 | 0.0004 | 2.57 |
| 23 | 1.79 | 0.0410 | 0.1312 | 0.2640 | 0.0010 | 1.20 |
| 24 | 1.83 | 0.0343 | 0.1089 | 0.2190 | 0.0009 | 1.45 |
| 25 | 1.91 | 0.0377 | 0.1189 | 0.2389 | 0.0009 | 1.33 |
| 26 | 1.94 | 0.0382 | 0.1221 | 0.2457 | 0.0002 | 1.30 |
| 27 | 1.99 | 0.0416 | 0.1319 | 0.2654 | 0.0003 | 1.20 |
| 28 | 2.02 | 0.0354 | 0.1129 | 0.2272 | 0.0005 | 1.40 |
| 29 | 2.07 | 0.0240 | 0.0773 | 0.1556 | 0.0009 | 2.04 |
| 30 | 2.15 | 0.0397 | 0.1265 | 0.2546 | 0.0006 | 1.25 |
| 31 | 2.20 | 0.0393 | 0.1260 | 0.2537 | 0.0011 | 1.25 |
| 32 | 2.22 | 0.0439 | 0.1395 | 0.2807 | 0.0003 | 1.14 |
| 33 | 2.24 | 0.0266 | 0.0865 | 0.1744 | 0.0015 | 1.81 |
| 34 | 2.31 | 0.0357 | 0.1169 | 0.2358 | 0.0017 | 1.34 |
| 35 | 2.39 | 0.0344 | 0.1087 | 0.2187 | 0.0009 | 1.45 |
| 36 | 2.42 | 0.0418 | 0.1344 | 0.2709 | 0.0015 | 1.17 |
| 37 | 2.47 | 0.0343 | 0.1093 | 0.2199 | 0.0036 | 1.41 |
| 38 | 2.52 | 0.0329 | 0.1068 | 0.2154 | 0.0007 | 1.48 |
| 39 | 2.56 | 0.0414 | 0.1287 | 0.2583 | 0.0011 | 1.23 |
| 40 | 2.60 | 0.0341 | 0.1079 | 0.2169 | 0.0013 | 1.46 |
| 41 | 2.62 | 0.0359 | 0.1141 | 0.2295 | 0.0014 | 1.38 |
| 42 | 2.65 | 0.0324 | 0.1064 | 0.2149 | 0.0019 | 1.47 |
| 43 | 2.72 | 0.0395 | 0.1251 | 0.2517 | 0.0011 | 1.26 |
| 44 | 2.76 | 0.0385 | 0.1223 | 0.2460 | 0.0011 | 1.29 |
| 45 | 2.78 | 0.0373 | 0.1166 | 0.2341 | 0.0008 | 1.36 |
| 46 | 2.80 | 0.0336 | 0.1064 | 0.2140 | 0.0007 | 1.49 |
| 47 | 2.82 | 0.0295 | 0.0930 | 0.1870 | 0.0018 | 1.68 |
| 48 | 2.89 | 0.0472 | 0.1460 | 0.2930 | 0.0007 | 1.08 |
| 49 | 2.93 | 0.0662 | 0.2040 | 0.4093 | 0.0007 | 0.777 |
| 50 | 2.98 | 0.0295 | 0.0908 | 0.1822 | 0.0010 | 1.73 |
| 51 | 2.98 | 0.0431 | 0.1346 | 0.2702 | 0.0014 | 1.17 |
| 52 | 3.05 | 0.0337 | 0.1065 | 0.2143 | 0.0013 | 1.48 |
| 53 | 3.09 | 0.0534 | 0.1617 | 0.3239 | 0.0006 | 0.980 |
| 54 | 3.15 | 0.0538 | 0.1648 | 0.3304 | 0.0007 | 0.962 |
| 55 | 3.22 | 0.0512 | 0.1564 | 0.3135 | 0.0007 | 1.01 |
| 56 | 3.26 | 0.0204 | 0.0646 | 0.1299 | 0.0026 | 2.37 |
| 57 | 3.29 | 0.0415 | 0.1270 | 0.2546 | 0.0012 | 1.24 |
| 58 | 3.34 | 0.0289 | 0.0912 | 0.1833 | 0.0024 | 1.70 |
| 59 | 3.38 | 0.0361 | 0.1098 | 0.2200 | 0.0034 | 1.41 |
| 60 | 3.42 | 0.0304 | 0.0944 | 0.1895 | 0.0022 | 1.65 |
| 61 | 3.46 | 0.0475 | 0.1418 | 0.2836 | 0.0021 | 1.11 |
| 62 | 3.50 | 0.0536 | 0.1596 | 0.3191 | 0.0020 | 0.985 |
| 63 | 3.52 | 0.0571 | 0.1708 | 0.3415 | 0.0018 | 0.922 |
| 64 | 3.55 | 0.0394 | 0.1191 | 0.2384 | 0.0014 | 1.32 |
| 65 | 3.57 | 0.0474 | 0.1433 | 0.2870 | 0.0014 | 1.10 |
| 66 | 3.61 | 0.0347 | 0.1050 | 0.2102 | 0.0026 | 1.48 |
| 67 | 3.65 | 0.0332 | 0.1002 | 0.2006 | 0.0012 | 1.57 |
| 68 | 3.67 | 0.0504 | 0.1517 | 0.3037 | 0.0026 | 1.03 |
| 69 | 3.71 | 0.0571 | 0.1728 | 0.3460 | 0.0023 | 0.909 |
| 70 | 3.74 | 0.0421 | 0.1254 | 0.2508 | 0.0016 | 1.25 |
| 71 | 3.85 | 0.0435 | 0.1298 | 0.2596 | 0.0017 | 1.21 |
| 72 | 3.86 | 0.0254 | 0.0758 | 0.1516 | 0.0036 | 2.00 |
| 73 | 3.91 | 0.0384 | 0.1134 | 0.2264 | 0.0029 | 1.37 |
| 74 | 3.93 | 0.0457 | 0.1356 | 0.2710 | 0.0033 | 1.15 |
| 75 | 3.98 | 0.0400 | 0.1196 | 0.2392 | 0.0021 | 1.31 |
| 76 | 4.00 | 0.0374 | 0.1101 | 0.2198 | 0.0024 | 1.42 |
| 77 | 4.02 | 0.0432 | 0.1266 | 0.2526 | 0.0061 | 1.20 |
| 78 | 4.04 | 0.0406 | 0.1207 | 0.2413 | 0.0022 | 1.29 |
| 79 | 4.06 | 0.0378 | 0.1116 | 0.2230 | 0.0024 | 1.39 |
| 80 | 4.09 | 0.0467 | 0.1373 | 0.2740 | 0.0019 | 1.14 |
| 81 | 4.13 | 0.0364 | 0.1065 | 0.2125 | 0.0023 | 1.46 |
| 82 | 4.19 | 0.0563 | 0.1631 | 0.3251 | 0.0006 | 0.972 |
| 83 | 4.22 | 0.0337 | 0.0987 | 0.1970 | 0.0017 | 1.59 |
| 84 | 4.26 | 0.0438 | 0.1270 | 0.2532 | 0.0028 | 1.23 |
| 85 | 4.28 | 0.0482 | 0.1407 | 0.2807 | 0.0025 | 1.11 |
| 86 | 4.38 | 0.0419 | 0.1209 | 0.2410 | 0.0024 | 1.29 |
| 87 | 4.43 | 0.0383 | 0.1114 | 0.2222 | 0.0059 | 1.36 |
| 88 | 4.46 | 0.0437 | 0.1256 | 0.2501 | 0.0029 | 1.24 |
| 89 | 4.55 | 0.0574 | 0.1631 | 0.3246 | 0.0023 | 0.962 |
| 90 | 4.57 | 0.0511 | 0.1474 | 0.2936 | 0.0040 | 1.05 |
| 91 | 4.60 | 0.0750 | 0.2119 | 0.4214 | 0.0041 | 0.737 |
| 92 | 4.66 | 0.0444 | 0.1269 | 0.2526 | 0.0034 | 1.22 |
| 93 | 4.67 | 0.0588 | 0.1656 | 0.3290 | 0.0026 | 0.946 |
| 94 | 4.77 | 0.0751 | 0.2098 | 0.4167 | 0.0020 | 0.751 |
| 95 | 4.77 | 0.0628 | 0.1755 | 0.3484 | 0.0022 | 0.896 |
| 96 | 4.86 | 0.0730 | 0.2032 | 0.4033 | 0.0121 | 0.739 |
| 97 | 4.98 | 0.0523 | 0.1450 | 0.2878 | 0.0127 | 1.01 |
| 98 | 5.00 | 0.0592 | 0.1648 | 0.3272 | 0.0026 | 0.951 |
| 99 | 5.03 | 0.0534 | 0.1484 | 0.2945 | 0.0204 | 0.943 |
| 100 | 5.10 | 0.0515 | 0.1420 | 0.2817 | 0.0047 | 1.08 |
| 101 | 5.24 | 0.0706 | 0.1947 | 0.3861 | 0.0042 | 0.800 |
| 102 | 5.24 | 0.0662 | 0.1832 | 0.3634 | 0.0023 | 0.858 |
| 103 | 5.28 | 0.0876 | 0.2391 | 0.4737 | 0.0056 | 0.650 |
| 104 | 5.35 | 0.0598 | 0.1629 | 0.3226 | 0.0101 | 0.920 |
| 105 | 5.45 | 0.0844 | 0.2288 | 0.4529 | 0.0139 | 0.656 |
| 106 | 5.50 | 0.0806 | 0.2190 | 0.4335 | 0.0000 | 0.727 |
| 107 | 5.58 | 0.0432 | 0.1181 | 0.2340 | 0.0099 | 1.24 |
| 108 | 5.81 | 0.0631 | 0.1703 | 0.3368 | 0.0184 | 0.844 |

Over the whole mesh at 300 K, with the branches numbered by frequency and the means weighted by heat capacity:

| Branch | Mean THz | Heat capacity (kJ/(m³ K)) | Mean speed (km/s) | Mean width (THz) | Particle conductivity (mW/(m K)) |
| --- | --- | --- | --- | --- | --- |
| 1 | 0.42 | 13.5 | 0.409 | 0.0606 | 17.3 |
| 2 | 0.61 | 13.4 | 0.679 | 0.0257 | 35.6 |
| 3 | 0.68 | 13.4 | 0.589 | 0.0309 | 15.1 |
| 4 | 0.76 | 13.5 | 0.589 | 0.0490 | 14.0 |
| 5 | 0.85 | 13.5 | 0.486 | 0.0539 | 7.1 |
| 6 | 0.92 | 13.5 | 0.456 | 0.0598 | 4.9 |
| 7 | 0.98 | 13.5 | 0.506 | 0.0559 | 6.9 |
| 8 | 1.04 | 13.5 | 0.345 | 0.0563 | 1.9 |
| 9 | 1.10 | 13.5 | 0.341 | 0.0618 | 1.7 |
| 10 | 1.16 | 13.5 | 0.262 | 0.0640 | 1.0 |
| 11 | 1.22 | 13.5 | 0.293 | 0.0636 | 1.3 |
| 12 | 1.27 | 13.5 | 0.332 | 0.0649 | 1.7 |
| 13 | 1.32 | 13.5 | 0.285 | 0.0683 | 1.1 |
| 14 | 1.36 | 13.5 | 0.367 | 0.0685 | 2.8 |
| 15 | 1.40 | 13.5 | 0.247 | 0.0655 | 1.0 |
| 16 | 1.46 | 13.5 | 0.318 | 0.0710 | 1.5 |
| 17 | 1.50 | 13.5 | 0.295 | 0.0708 | 1.2 |
| 18 | 1.54 | 13.5 | 0.241 | 0.0790 | 0.8 |
| 19 | 1.58 | 13.5 | 0.234 | 0.0820 | 0.7 |
| 20 | 1.63 | 13.5 | 0.241 | 0.0852 | 0.7 |
| 21 | 1.68 | 13.5 | 0.277 | 0.0972 | 0.8 |
| 22 | 1.75 | 13.5 | 0.250 | 0.1037 | 0.6 |
| 23 | 1.81 | 13.5 | 0.216 | 0.1060 | 0.5 |
| 24 | 1.85 | 13.5 | 0.239 | 0.1011 | 0.6 |
| 25 | 1.89 | 13.4 | 0.250 | 0.1076 | 0.6 |
| 26 | 1.94 | 13.4 | 0.266 | 0.0993 | 0.8 |
| 27 | 1.99 | 13.4 | 0.262 | 0.1119 | 0.8 |
| 28 | 2.05 | 13.4 | 0.232 | 0.1139 | 0.5 |
| 29 | 2.10 | 13.4 | 0.281 | 0.1002 | 0.7 |
| 30 | 2.15 | 13.4 | 0.285 | 0.1071 | 0.8 |
| 31 | 2.19 | 13.4 | 0.257 | 0.1133 | 0.5 |
| 32 | 2.24 | 13.4 | 0.240 | 0.1139 | 0.5 |
| 33 | 2.27 | 13.4 | 0.184 | 0.1157 | 0.3 |
| 34 | 2.32 | 13.4 | 0.192 | 0.1110 | 0.3 |
| 35 | 2.36 | 13.4 | 0.228 | 0.1052 | 0.5 |
| 36 | 2.40 | 13.4 | 0.260 | 0.1119 | 0.7 |
| 37 | 2.43 | 13.4 | 0.182 | 0.1127 | 0.3 |
| 38 | 2.47 | 13.4 | 0.227 | 0.1182 | 0.4 |
| 39 | 2.51 | 13.4 | 0.213 | 0.1240 | 0.3 |
| 40 | 2.55 | 13.4 | 0.220 | 0.1134 | 0.4 |
| 41 | 2.58 | 13.4 | 0.274 | 0.1154 | 0.6 |
| 42 | 2.61 | 13.4 | 0.248 | 0.1256 | 0.4 |
| 43 | 2.65 | 13.3 | 0.251 | 0.1257 | 0.5 |
| 44 | 2.68 | 13.3 | 0.216 | 0.1154 | 0.4 |
| 45 | 2.72 | 13.3 | 0.226 | 0.1207 | 0.4 |
| 46 | 2.75 | 13.3 | 0.235 | 0.1178 | 0.5 |
| 47 | 2.80 | 13.3 | 0.176 | 0.1192 | 0.3 |
| 48 | 2.84 | 13.3 | 0.154 | 0.1260 | 0.2 |
| 49 | 2.89 | 13.3 | 0.179 | 0.1318 | 0.2 |
| 50 | 2.93 | 13.3 | 0.196 | 0.1258 | 0.3 |
| 51 | 2.98 | 13.3 | 0.175 | 0.1293 | 0.2 |
| 52 | 3.02 | 13.3 | 0.156 | 0.1329 | 0.2 |
| 53 | 3.06 | 13.3 | 0.170 | 0.1396 | 0.2 |
| 54 | 3.12 | 13.3 | 0.197 | 0.1563 | 0.2 |
| 55 | 3.19 | 13.3 | 0.244 | 0.1525 | 0.3 |
| 56 | 3.25 | 13.2 | 0.165 | 0.1203 | 0.2 |
| 57 | 3.28 | 13.2 | 0.182 | 0.1211 | 0.3 |
| 58 | 3.33 | 13.2 | 0.150 | 0.1309 | 0.2 |
| 59 | 3.37 | 13.2 | 0.160 | 0.1420 | 0.2 |
| 60 | 3.42 | 13.2 | 0.209 | 0.1270 | 0.3 |
| 61 | 3.46 | 13.2 | 0.213 | 0.1314 | 0.3 |
| 62 | 3.49 | 13.2 | 0.158 | 0.1439 | 0.2 |
| 63 | 3.52 | 13.2 | 0.174 | 0.1250 | 0.3 |
| 64 | 3.56 | 13.2 | 0.165 | 0.1201 | 0.2 |
| 65 | 3.59 | 13.2 | 0.142 | 0.1214 | 0.1 |
| 66 | 3.63 | 13.2 | 0.114 | 0.1147 | 0.1 |
| 67 | 3.67 | 13.2 | 0.144 | 0.1292 | 0.2 |
| 68 | 3.70 | 13.2 | 0.163 | 0.1377 | 0.2 |
| 69 | 3.74 | 13.2 | 0.170 | 0.1296 | 0.2 |
| 70 | 3.77 | 13.1 | 0.215 | 0.1243 | 0.3 |
| 71 | 3.82 | 13.1 | 0.178 | 0.1082 | 0.3 |
| 72 | 3.86 | 13.1 | 0.167 | 0.1083 | 0.2 |
| 73 | 3.90 | 13.1 | 0.156 | 0.1197 | 0.2 |
| 74 | 3.93 | 13.1 | 0.118 | 0.1136 | 0.1 |
| 75 | 3.96 | 13.1 | 0.129 | 0.1204 | 0.1 |
| 76 | 3.99 | 13.1 | 0.114 | 0.1127 | 0.1 |
| 77 | 4.01 | 13.1 | 0.097 | 0.1132 | 0.1 |
| 78 | 4.05 | 13.1 | 0.109 | 0.1182 | 0.1 |
| 79 | 4.09 | 13.1 | 0.125 | 0.1262 | 0.1 |
| 80 | 4.12 | 13.1 | 0.142 | 0.1329 | 0.2 |
| 81 | 4.16 | 13.1 | 0.240 | 0.1467 | 0.4 |
| 82 | 4.24 | 13.0 | 0.171 | 0.1428 | 0.2 |
| 83 | 4.28 | 13.0 | 0.172 | 0.1345 | 0.2 |
| 84 | 4.32 | 13.0 | 0.211 | 0.1310 | 0.3 |
| 85 | 4.37 | 13.0 | 0.263 | 0.1427 | 0.5 |
| 86 | 4.41 | 13.0 | 0.266 | 0.1385 | 0.6 |
| 87 | 4.46 | 13.0 | 0.210 | 0.1349 | 0.3 |
| 88 | 4.50 | 13.0 | 0.224 | 0.1541 | 0.3 |
| 89 | 4.55 | 13.0 | 0.234 | 0.1751 | 0.3 |
| 90 | 4.58 | 13.0 | 0.232 | 0.1761 | 0.3 |
| 91 | 4.62 | 12.9 | 0.205 | 0.1883 | 0.2 |
| 92 | 4.66 | 12.9 | 0.222 | 0.1872 | 0.3 |
| 93 | 4.70 | 12.9 | 0.215 | 0.1788 | 0.3 |
| 94 | 4.74 | 12.9 | 0.239 | 0.1815 | 0.4 |
| 95 | 4.80 | 12.9 | 0.168 | 0.2010 | 0.2 |
| 96 | 4.85 | 12.9 | 0.222 | 0.1916 | 0.3 |
| 97 | 4.94 | 12.9 | 0.248 | 0.1768 | 0.3 |
| 98 | 5.00 | 12.9 | 0.161 | 0.1815 | 0.1 |
| 99 | 5.04 | 12.8 | 0.165 | 0.1736 | 0.2 |
| 100 | 5.09 | 12.8 | 0.275 | 0.1712 | 0.4 |
| 101 | 5.17 | 12.8 | 0.338 | 0.1919 | 0.5 |
| 102 | 5.24 | 12.8 | 0.308 | 0.1701 | 0.6 |
| 103 | 5.29 | 12.8 | 0.315 | 0.1753 | 0.5 |
| 104 | 5.37 | 12.7 | 0.355 | 0.1817 | 1.0 |
| 105 | 5.48 | 12.7 | 0.447 | 0.2042 | 1.1 |
| 106 | 5.55 | 12.7 | 0.418 | 0.2319 | 1.3 |
| 107 | 5.65 | 12.7 | 0.356 | 0.2260 | 0.7 |
| 108 | 5.78 | 12.6 | 0.218 | 0.1852 | 0.3 |

The heat capacity comes to 1.43 MJ/(m³ K), and the last column to 0.150 W/(m K). The mean mode moves at 0.24 km/s and has a width of 0.12 THz, against a mean spacing between branches of 5.89/108 = 0.055 THz. Weighted by the particle conductivity, the median speed is 0.90 km/s, the median lifetime 5.7 ps and the median mean free path 5.6 nm.

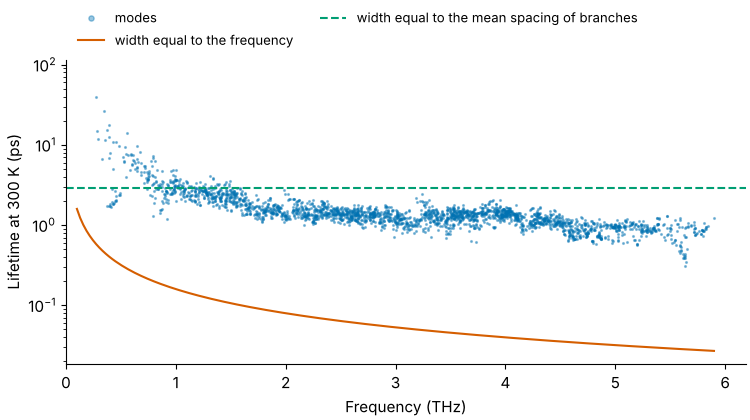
The lifetimes at 300 K of 2,500 modes of S8, picked at random from the mesh's distinct wave vectors. Modes below the dashed line overlap their neighbours, as do some above it where branches crowd. Below the solid line a mode would hardly oscillate, and none of those drawn lies there.

#### The conductivity

Conductivities are in W/(m K). x, y and z are the Cartesian axes in which the conventional cell's unit vectors are a = (1.000, −0.006, 0.016), b = (0.306, 0.952, 0.005), c = (0.124, 0.080, 0.989).

| T (K) | xx | yy | zz | yz | xz | xy | Mean as particles | Mean between branches | Mean in total | Width ÷ frequency, capped at 100%, mean by heat capacity |
| --- | --- | --- | --- | --- | --- | --- | --- | --- | --- | --- |
| 50 | 0.718 | 1.434 | 0.919 | −0.015 | −0.034 | 0.355 | 0.958 | 0.066 | 1.024 | 0.7% |
| 100 | 0.402 | 0.864 | 0.520 | −0.011 | −0.010 | 0.213 | 0.452 | 0.143 | 0.595 | 1.4% |
| 150 | 0.316 | 0.697 | 0.424 | −0.010 | −0.004 | 0.172 | 0.300 | 0.179 | 0.479 | 2.2% |
| 200 | 0.275 | 0.611 | 0.381 | −0.009 | −0.001 | 0.151 | 0.225 | 0.197 | 0.423 | 2.9% |
| 300 | 0.236 | 0.519 | 0.342 | −0.008 | 0.002 | 0.128 | 0.150 | 0.215 | 0.366 | 4.3% |
| 400 | 0.218 | 0.468 | 0.323 | −0.008 | 0.003 | 0.114 | 0.113 | 0.223 | 0.336 | 5.7% |
| 500 | 0.208 | 0.434 | 0.311 | −0.007 | 0.004 | 0.104 | 0.090 | 0.227 | 0.317 | 7.2% |
| 600 | 0.202 | 0.409 | 0.302 | −0.007 | 0.004 | 0.096 | 0.075 | 0.229 | 0.304 | 8.6% |
| 750 | 0.196 | 0.382 | 0.292 | −0.007 | 0.004 | 0.087 | 0.060 | 0.230 | 0.290 | 10.8% |
| 900 | 0.194 | 0.362 | 0.284 | −0.007 | 0.005 | 0.080 | 0.050 | 0.229 | 0.280 | 12.9% |

At 300 K the principal values are 0.186, 0.342 and 0.569, and the terms between branches give 59% of the mean. From 300 to 600 K the mean goes as T to the power −0.27, where particles with a classical heat capacity would give −1. The value at 50 K hangs on few modes, and is the least sure.

With the heat capacity C, the mean conductivity gives the diffusivity κ/C, which sets how fast a change of temperature spreads, and the effusivity √(κC), which sets how much heat a surface takes up.

| T (K) | κ (W/(m K)) | C (MJ/(m³ K)) | Diffusivity (mm²/s) | Effusivity (W √s/(m² K)) |
| --- | --- | --- | --- | --- |
| 100 | 0.595 | 1.19 | 0.498 | 840 |
| 300 | 0.366 | 1.43 | 0.256 | 720 |
| 600 | 0.304 | 1.45 | 0.209 | 670 |

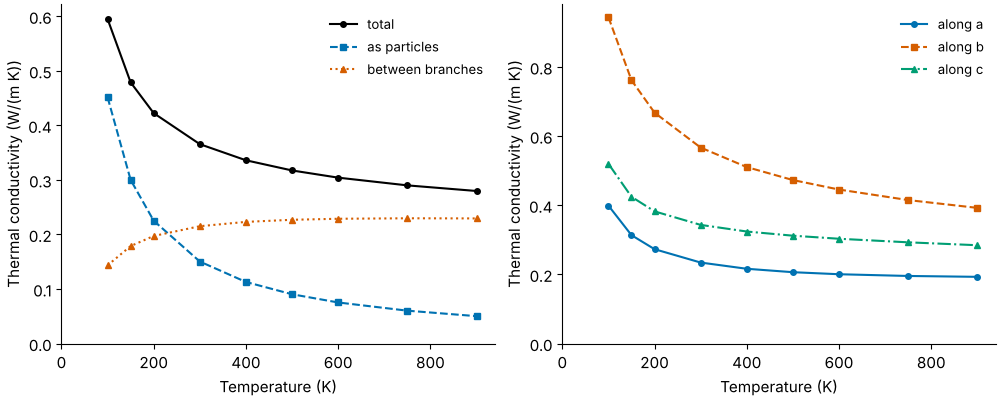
The lattice's thermal conductivity of S8, from the first run (on a mesh, with Lorentzian lines), as the mean over directions with its two parts (left), and in total along the conventional cell's axes (right).

#### Which phonons carry it

| Frequency (THz) | Particle conductivity at 300 K (mW/(m K)) |
| --- | --- |
| 0.00 to 0.29 | 16.8 |
| 0.29 to 0.59 | 44.7 |
| 0.59 to 0.88 | 29.8 |
| 0.88 to 1.18 | 14.3 |
| 1.18 to 1.47 | 9.3 |
| 1.47 to 1.77 | 4.8 |
| 1.77 to 2.06 | 3.5 |
| 2.06 to 2.36 | 3.8 |
| 2.36 to 2.65 | 3.7 |
| 2.65 to 2.95 | 2.1 |
| 2.95 to 3.24 | 1.1 |
| 3.24 to 3.54 | 1.9 |
| 3.54 to 3.83 | 1.5 |
| 3.83 to 4.13 | 1.2 |
| 4.13 to 4.42 | 1.9 |
| 4.42 to 4.72 | 2.2 |
| 4.72 to 5.01 | 1.3 |
| 5.01 to 5.31 | 2.1 |
| 5.31 to 5.60 | 3.5 |
| 5.60 to 5.90 | 1.0 |

| Mean free path up to (nm) | Share of the particle conductivity |
| --- | --- |
| 0.12 | 0.3% |
| 0.24 | 2.9% |
| 0.48 | 11.9% |
| 0.96 | 23.3% |
| 1.9 | 34.8% |
| 3.9 | 42.8% |
| 7.7 | 58.3% |
| 15 | 73.7% |
| 31 | 86.8% |
| 62 | 97.4% |

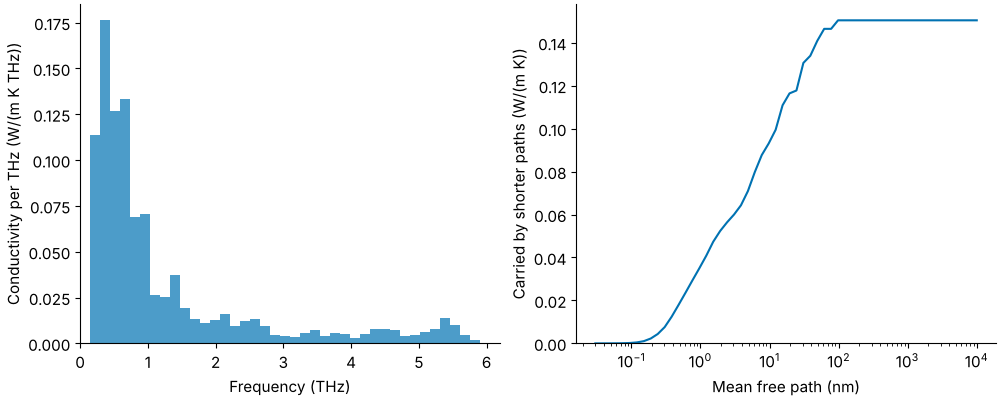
Which phonons of S8 carry the particle part of the conductivity at 300 K, by frequency (left) and accumulated over mean free path (right). Half of it comes from under 0.7 THz, and half from paths shorter than 5.6 nm.

Walls a distance L apart add a rate of about v/L to each mode. This is the mean conductivity with them, taking the terms between branches as unchanged, beside that of an isotopically pure crystal.

| T (K) | Large crystal | L = 10 nm | L = 30 nm | L = 100 nm | L = 1,000 nm | No isotopes |
| --- | --- | --- | --- | --- | --- | --- |
| 100 | 0.595 | 0.330 | 0.409 | 0.491 | 0.577 | 0.599 |
| 300 | 0.366 | 0.308 | 0.332 | 0.351 | 0.364 | 0.366 |
| 600 | 0.304 | 0.284 | 0.294 | 0.300 | 0.304 | 0.304 |

#### Convergence

At 300 K, as means over directions in W/(m K):

| Run | Wave vectors | Range of the constants (Å) | As particles | Between branches | Total |
| --- | --- | --- | --- | --- | --- |
| Main | 144 | 6.48 | 0.150 | 0.215 | 0.366 |
| Coarser mesh | 60 | 6.48 | 0.120 | 0.215 | 0.334 |
| Coarser mesh and shorter range | 60 | 5.30 | 0.120 | 0.214 | 0.335 |

The runs' differences give an error bar on the mean at 300 K. Where the finer mesh gives more, what a mesh misses is taken to go as its spacing.

| Source | Arithmetic | Change (W/(m K)) |
| --- | --- | --- |
| Mesh, carried on to an endless one | (0.366 − 0.334)/(∛(144/60) − 1) | 0.094 |
| Range of the constants | 0.335 − 0.334 | 0.001 |

The root of the sum of their squares is 0.094 W/(m K).

A finite mesh misses the longest sound waves, and relaxation times treat collisions that keep the crystal momentum as if they resisted the flow. Both tend to make the value too low, and leaving out four-phonon scattering and defects makes it too high.

### The polymorph's values

At 300 K the mean is 0.37 ± 0.09 W/(m K). That bar is the mean's alone, and covers the mesh and the range of the third-order constants, but those constants weren't tested against DFT for S8. It doesn't cover the harmonic supercell's size, four-phonon scattering, the shift of frequencies with temperature or defects, which may matter more.

At 300 K S8 conducts 0.234, 0.567 and 0.343 W/(m K) along its conventional axes a, b and c. Half of its particle part comes from mean free paths under 5.6 nm, and grains of 30 nm would bring the mean down to 0.332 W/(m K).

This is the lattice's part alone. If it is a metal, as in the DFT that relaxed it, the electrons carry heat too and scatter the phonons, and both are left out. For these phonons DFT's structure of S8 was relaxed afresh in the learned potential, which changed it by −4.4% in volume and up to 0.37 Å in an atom's place. The phonons are those of the result, which can differ from the search's structure too. The potential has no spins, so magnetic order, its heat capacity and its coupling to the lattice are left out. For Au in S8 48% of the rms force isn't harmonic at 600 K, so that element's motion is rough from there. No separate long-range electric term is added to the phonons, so the splitting of longitudinal from transverse optical modes is missing at Γ and rough near it. The values are for a perfect crystal, and assume that the phase survives at each temperature.



## Inelastic neutron scattering of polymorph S8

The phonons here are calculated in the learned interatomic potential that was used for the structure search.

A neutron that creates a phonon loses that phonon's energy, so the scattering at each momentum transfer Q maps the spectrum. For one mode of angular frequency ω and eigenvector e, the strength is |Σ b·exp(−Q·U·Q/2)·(Q·e)/√m|²·(n + 1)·ħ/(2ω). Σ runs over the primitive cell's N atoms, b is the natural element's coherent scattering length in pymatgen's table, U the atom's mean square displacement, m its mass and n the mode's occupation. The dynamical matrix is taken at Q with the atoms' positions in its phases, so e already holds the phase factor through which the atoms interfere. S(Q, E) is the sum of the strengths in an energy bin, averaged over the directions of Q, and divided by N and by the bin's width. Modes under 0.1 THz are left out.

### Polymorph S8

The phonons are the learned potential's, from a supercell of 1512 atoms. In each of 40 shells of Q, 0.25 1/Å thick, 100 vectors were drawn at random. The table gives S(Q, E) in thousandths of fm² per meV and atom, averaged over ranges of Q in 1/Å. Empty rows are skipped. Below the optical modes the scattering comes from few of the vectors, and is the least sure. Warming fills the low modes, but its thermal factor also weakens every one-phonon line, so the warm spectrum can lie under the cold one at high energies.

| Energy (meV) | 20 K, Q 0 to 2 | 20 K, Q 2 to 4 | 20 K, Q 4 to 6 | 20 K, Q 6 to 8 | 20 K, Q 8 to 10 | 300 K, Q 2 to 10 |
| --- | --- | --- | --- | --- | --- | --- |
| 0.0 to 0.6 | 0.2 | 3.9 | 3.8 | 4.1 | 44.1 | 62.8 |
| 0.6 to 1.3 | 2.1 | 43.3 | 32.2 | 102.4 | 207.0 | 487.6 |
| 1.3 to 1.9 | 3.9 | 80.1 | 197.5 | 349.9 | 472.9 | 1002.9 |
| 1.9 to 2.5 | 4.0 | 54.3 | 133.3 | 238.2 | 332.8 | 652.4 |
| 2.5 to 3.2 | 5.9 | 60.7 | 141.6 | 293.1 | 388.6 | 692.7 |
| 3.2 to 3.8 | 6.6 | 66.9 | 171.9 | 294.1 | 437.8 | 668.5 |
| 3.8 to 4.4 | 6.0 | 62.5 | 159.2 | 278.0 | 430.7 | 561.2 |
| 4.4 to 5.1 | 5.6 | 57.8 | 141.0 | 268.8 | 404.6 | 478.1 |
| 5.1 to 5.7 | 5.8 | 55.0 | 147.9 | 260.5 | 362.9 | 430.9 |
| 5.7 to 6.3 | 5.4 | 50.6 | 131.5 | 225.9 | 358.1 | 370.0 |
| 6.3 to 7.0 | 4.8 | 44.8 | 115.8 | 209.4 | 316.4 | 305.6 |
| 7.0 to 7.6 | 4.1 | 36.0 | 92.7 | 170.2 | 278.0 | 232.8 |
| 7.6 to 8.2 | 4.4 | 42.0 | 103.6 | 184.3 | 289.9 | 240.6 |
| 8.2 to 8.9 | 4.2 | 36.1 | 96.2 | 163.4 | 259.1 | 205.6 |
| 8.9 to 9.5 | 5.5 | 48.2 | 119.8 | 222.6 | 338.2 | 257.8 |
| 9.5 to 10.1 | 6.0 | 46.2 | 121.1 | 213.1 | 348.2 | 247.8 |
| 10.1 to 10.8 | 6.7 | 50.5 | 129.6 | 231.2 | 350.1 | 254.0 |
| 10.8 to 11.4 | 6.0 | 43.1 | 110.9 | 220.3 | 321.8 | 221.1 |
| 11.4 to 12.0 | 4.9 | 36.5 | 99.2 | 179.2 | 265.0 | 177.8 |
| 12.0 to 12.7 | 5.0 | 31.9 | 86.4 | 164.3 | 237.1 | 155.0 |
| 12.7 to 13.3 | 3.3 | 21.7 | 55.8 | 104.9 | 163.3 | 98.3 |
| 13.3 to 13.9 | 5.0 | 32.5 | 85.8 | 161.8 | 241.9 | 144.3 |
| 13.9 to 14.6 | 5.5 | 36.8 | 94.4 | 177.6 | 269.2 | 154.7 |
| 14.6 to 15.2 | 5.9 | 40.1 | 102.6 | 188.4 | 295.0 | 165.1 |
| 15.2 to 15.8 | 5.5 | 34.1 | 90.1 | 159.5 | 249.6 | 135.3 |
| 15.8 to 16.5 | 6.7 | 37.0 | 102.6 | 183.3 | 275.5 | 146.8 |
| 16.5 to 17.1 | 6.2 | 35.3 | 94.0 | 174.9 | 258.3 | 137.0 |
| 17.1 to 17.7 | 3.3 | 19.3 | 49.6 | 94.1 | 143.0 | 70.8 |
| 17.7 to 18.4 | 3.6 | 20.8 | 55.8 | 102.6 | 156.5 | 76.1 |
| 18.4 to 19.0 | 4.1 | 22.7 | 60.7 | 112.1 | 165.7 | 80.1 |
| 19.0 to 19.6 | 3.5 | 20.7 | 53.0 | 94.9 | 141.7 | 68.4 |
| 19.6 to 20.3 | 2.7 | 15.2 | 38.9 | 71.1 | 112.5 | 51.1 |
| 20.3 to 20.9 | 2.8 | 15.4 | 38.7 | 70.8 | 110.6 | 51.2 |
| 20.9 to 21.5 | 1.6 | 9.6 | 25.9 | 44.9 | 66.0 | 29.8 |
| 21.5 to 22.2 | 1.9 | 10.8 | 28.9 | 53.6 | 80.8 | 35.6 |
| 22.2 to 22.8 | 1.0 | 5.3 | 14.9 | 26.5 | 40.4 | 17.2 |
| 22.8 to 23.4 | 1.5 | 6.4 | 15.8 | 30.8 | 44.5 | 17.7 |
| 23.4 to 24.1 | 1.1 | 5.8 | 16.2 | 29.6 | 42.9 | 19.0 |
| 24.1 to 24.7 | 0.1 | 0.7 | 2.2 | 4.1 | 6.0 | 2.3 |

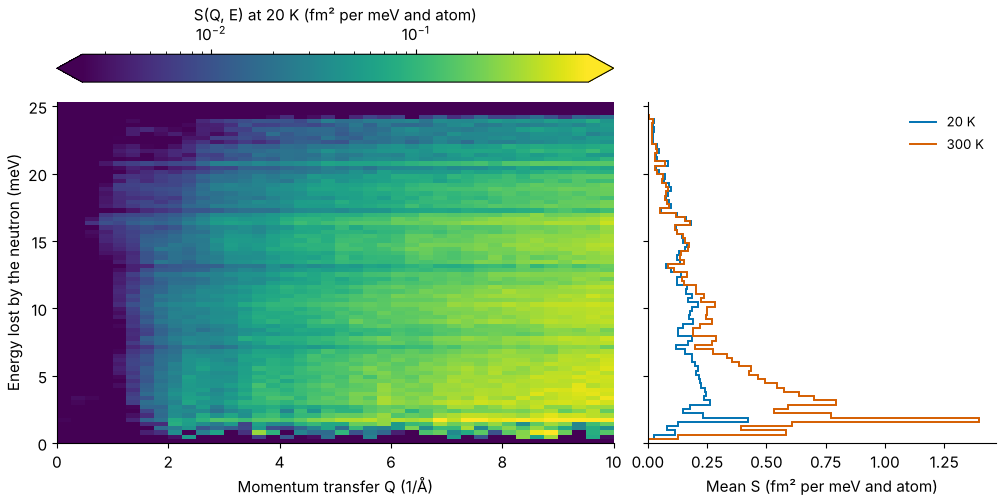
The coherent one-phonon scattering by a powder of S8 at 20 K (left, on a logarithmic scale), and its mean over Q from 2 to 10 1/Å at two temperatures (right). The speckle comes from sampling 100 vectors in each shell of Q.

These are the peaks of the mean spectrum at 20 K. A peak is a bin, 0.32 meV wide, that stands over three combined standard errors above the dip between it and any higher one. The search starts after the first bin that lies wholly above 0.1 THz, and at most the ten highest are listed.

| Energy (meV) | THz | S (fm² per meV and atom) | Standard error of S over ten batches of directions |
| --- | --- | --- | --- |
| 1.7 | 0.42 | 0.4213 | ±0.0171 |
| 3.0 | 0.73 | 0.2629 | ±0.0076 |
| 7.8 | 1.88 | 0.1846 | ±0.0050 |
| 10.3 | 2.49 | 0.2119 | ±0.0028 |
| 10.9 | 2.64 | 0.1862 | ±0.0022 |
| 12.5 | 3.03 | 0.1383 | ±0.0021 |
| 13.5 | 3.25 | 0.1369 | ±0.0023 |
| 14.7 | 3.56 | 0.1633 | ±0.0023 |
| 16.3 | 3.94 | 0.1815 | ±0.0041 |
| 18.8 | 4.56 | 0.0965 | ±0.0019 |

### Limits

As a test, six supercells were drawn from the harmonic phonons' own distribution of displacements, with zero-point motion. This is the rms force that the harmonic constants miss in them, as a share of the whole, at the first of 100, 300 and 600 K where it passes 40%. The test's supercell is smaller than the phonons', and has harmonic constants of its own. A large share need not shift an element's mean frequency much.

| T (K) | All atoms of S8 | Br | Sm | Au |
| --- | --- | --- | --- | --- |
| 600 | 39% | 36% | 38% | 48% |

The bars cover the sampling alone. Incoherent scattering, absorption, scattering by several phonons and the modes' widths are left out, as is which Q and E an instrument can reach. For these phonons DFT's structure of S8 was relaxed afresh in the learned potential, which changed it by −4.4% in volume and up to 0.37 Å in an atom's place. The phonons are those of the result, which can differ from the search's structure too. For Au in S8 48% of the rms force isn't harmonic at 600 K, so that element's motion is rough from there. No separate long-range electric term is added to the phonons, so the splitting of longitudinal from transverse optical modes is missing at Γ and rough near it. Neutrons are strongly absorbed by natural Sm, and that absorption is left out. The potential has no spins, and magnetic scattering is left out. The scattering length of Sm is complex and depends on energy, and one real number is used for it.

## Powder patterns and thermal motion of polymorph S8

DFT here is VASP in r²SCAN+rVV10.

The phonons here are calculated in the learned interatomic potential that was used for the structure search.

A powder pattern is how a laboratory would recognise the phase. The lines' places follow from the cell by Bragg's law, λ = 2d sin θ, and their strengths from the structure factor F = Σ f·exp(−2π² g·U·g)·exp(2πi g·r), summed over the atoms. Here g is the reciprocal vector of length 1/d, r an atom's place, U its tensor of mean square displacements, and f its scattering strength. For X-rays f starts at the atomic number and falls with sin θ/λ, and for neutrons it's a fixed length, which doesn't grow with the atomic number. Both come from standard tables for neutral, natural atoms. The wavelength is set to λ = 1.5406 Å (copper Kα₁) throughout.

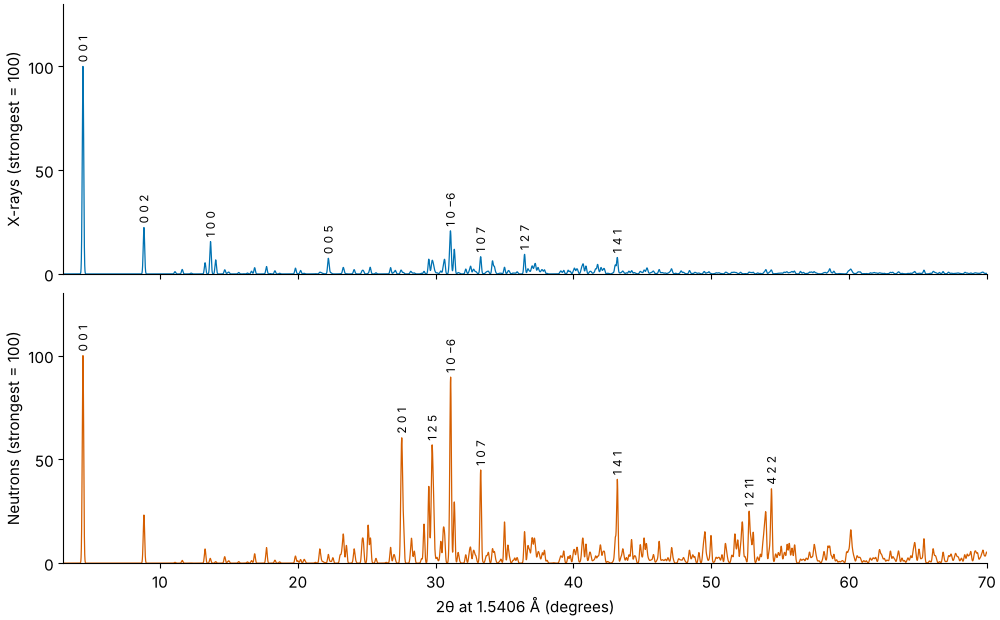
The calculated powder pattern of S8, for X-rays (top) and neutrons (bottom). Lines are given a full width of 0.12°, and some strong peaks are labelled, in the conventional cell of S8, by the reflection that adds the most at their top.

### Polymorph S8

DFT's static cell, in P1, has a = 6.770, b = 8.336 and c = 19.980 Å, with α = 83.8°, β = 84.0° and γ = 72.4°. The thermal strain comes from the learned potential's phonons in twelve strained cells. To first order it is the elastic compliance times Σ E·γ/V, where E is a mode's energy with its zero-point part, γ its Grüneisen tensor and V the volume. At 300 K that gives 0.38%, 0.43% and 0.91% along a, b and c. The cell then has a = 6.796, b = 8.372 and c = 20.161 Å, with α = 84.0°, β = 84.0° and γ = 72.7°, which is 1.9% larger in volume. The fractional coordinates are left as DFT's.

#### Thermal motion

An atom of mass m has U = Σ E·e·e*/(m·ω²), averaged over the mesh's wave vectors and summed over the branches, where E is a mode's energy with its zero-point part and e the atom's part of its eigenvector. These come from the learned potential's harmonic phonons, on a mesh of 12×10×4. A finite mesh misses a little of the longest waves' motion. At 300 K the distinct sites have the following, in Å², with B = 8π²U for the mean.

| Element and Wyckoff letter | x | y | z | Least U | Middle | Greatest | Mean U | B |
| --- | --- | --- | --- | --- | --- | --- | --- | --- |
| Br a | 0.4014 | 0.7042 | 0.5167 | 0.0134 | 0.0157 | 0.0216 | 0.0169 | 1.33 |
| Br a | 0.4021 | 0.2144 | 0.5176 | 0.0133 | 0.0156 | 0.0208 | 0.0165 | 1.31 |
| Br a | 0.4783 | 0.2726 | 0.2044 | 0.0149 | 0.0155 | 0.0181 | 0.0162 | 1.28 |
| Br a | 0.1268 | 0.6765 | 0.9880 | 0.0129 | 0.0169 | 0.0369 | 0.0223 | 1.76 |
| Br a | 0.4253 | 0.3627 | 0.8477 | 0.0173 | 0.0181 | 0.0199 | 0.0184 | 1.46 |
| Br a | 0.9168 | 0.9181 | 0.1458 | 0.0149 | 0.0159 | 0.0189 | 0.0166 | 1.31 |
| Br a | 0.9370 | 0.4248 | 0.1315 | 0.0149 | 0.0172 | 0.0237 | 0.0186 | 1.47 |
| Br a | 0.3947 | 0.8804 | 0.8526 | 0.0154 | 0.0175 | 0.0195 | 0.0175 | 1.38 |
| Br a | 0.4655 | 0.7722 | 0.2162 | 0.0141 | 0.0149 | 0.0180 | 0.0157 | 1.24 |
| Br a | 0.9103 | 0.5265 | 0.7421 | 0.0111 | 0.0158 | 0.0233 | 0.0167 | 1.32 |
| Br a | 0.8478 | 0.0176 | 0.7913 | 0.0158 | 0.0165 | 0.0616 | 0.0313 | 2.47 |
| Br a | 0.8438 | 0.4948 | 0.9076 | 0.0126 | 0.0180 | 0.0222 | 0.0176 | 1.39 |
| Br a | 0.3361 | 0.6940 | 0.6931 | 0.0124 | 0.0168 | 0.0225 | 0.0172 | 1.36 |
| Br a | 0.5550 | 0.9590 | 0.3652 | 0.0154 | 0.0177 | 0.0216 | 0.0182 | 1.44 |
| Br a | 0.0428 | 0.1146 | 0.2817 | 0.0111 | 0.0153 | 0.0199 | 0.0154 | 1.22 |
| Br a | 0.8385 | 0.8384 | 0.6051 | 0.0155 | 0.0202 | 0.0230 | 0.0196 | 1.55 |
| Br a | 0.9916 | 0.5730 | 0.4578 | 0.0117 | 0.0164 | 0.0208 | 0.0163 | 1.29 |
| Br a | 0.9945 | 0.0740 | 0.4534 | 0.0112 | 0.0156 | 0.0212 | 0.0160 | 1.26 |
| Br a | 0.3350 | 0.1681 | 0.6921 | 0.0125 | 0.0165 | 0.0235 | 0.0175 | 1.38 |
| Br a | 0.5550 | 0.4577 | 0.3635 | 0.0154 | 0.0174 | 0.0204 | 0.0177 | 1.40 |
| Br a | 0.0428 | 0.5999 | 0.2838 | 0.0115 | 0.0160 | 0.0183 | 0.0153 | 1.21 |
| Br a | 0.8384 | 0.3135 | 0.6064 | 0.0153 | 0.0208 | 0.0228 | 0.0197 | 1.55 |
| Sm a | 0.1443 | 0.5030 | 0.6013 | 0.0097 | 0.0110 | 0.0231 | 0.0146 | 1.15 |
| Sm a | 0.2425 | 0.2815 | 0.3765 | 0.0090 | 0.0129 | 0.0208 | 0.0142 | 1.12 |
| Sm a | 0.2360 | 0.7812 | 0.3724 | 0.0091 | 0.0132 | 0.0213 | 0.0145 | 1.15 |
| Sm a | 0.1625 | 0.9991 | 0.5925 | 0.0092 | 0.0132 | 0.0264 | 0.0163 | 1.28 |
| Sm a | 0.2494 | 0.0906 | 0.1429 | 0.0108 | 0.0123 | 0.0225 | 0.0152 | 1.20 |
| Sm a | 0.1103 | 0.6896 | 0.8307 | 0.0091 | 0.0129 | 0.0232 | 0.0151 | 1.19 |
| Sm a | 0.2534 | 0.5989 | 0.1424 | 0.0105 | 0.0129 | 0.0177 | 0.0137 | 1.08 |
| Sm a | 0.0987 | 0.2134 | 0.8253 | 0.0093 | 0.0170 | 0.0240 | 0.0167 | 1.32 |
| Au a | 0.6564 | 0.9916 | 0.0408 | 0.0113 | 0.0176 | 0.0304 | 0.0198 | 1.56 |
| Au a | 0.9767 | 0.1408 | 0.9989 | 0.0120 | 0.0214 | 0.0338 | 0.0224 | 1.77 |
| Au a | 0.6566 | 0.6448 | 0.0551 | 0.0131 | 0.0175 | 0.0466 | 0.0257 | 2.03 |
| Au a | 0.5878 | 0.3440 | 0.0332 | 0.0118 | 0.0184 | 0.0229 | 0.0177 | 1.40 |
| Au a | 0.3352 | 0.2171 | 0.9717 | 0.0133 | 0.0178 | 0.0424 | 0.0245 | 1.93 |
| Au a | 0.3413 | 0.8856 | 0.0090 | 0.0121 | 0.0182 | 0.0366 | 0.0223 | 1.76 |

| T (K) | Mean U of Br | Mean U of Sm | Mean U of Au |
| --- | --- | --- | --- |
| 0 | 0.0024 | 0.0016 | 0.0016 |
| 100 | 0.0064 | 0.0052 | 0.0075 |
| 200 | 0.0122 | 0.0101 | 0.0148 |
| 300 | 0.0180 | 0.0150 | 0.0221 |
| 400 | 0.0240 | 0.0200 | 0.0294 |
| 600 | 0.0358 | 0.0300 | 0.0440 |
| 900 | 0.0537 | 0.0449 | 0.0660 |

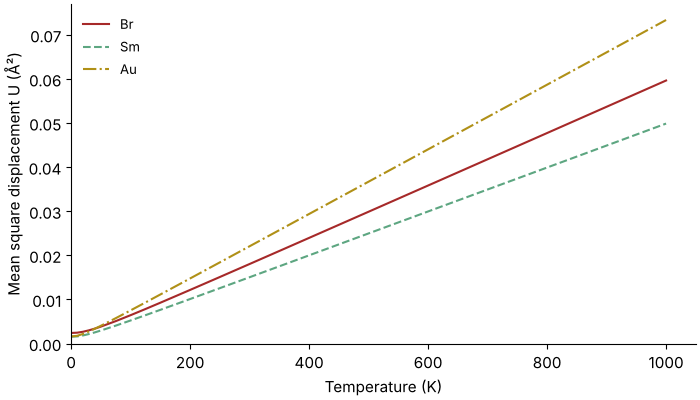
The harmonic mean square displacement along one direction in S8, averaged over directions and over each element's atoms. What remains at 0 K is zero-point motion.

#### The strongest X-ray line, worked through

For 0 0 1, d = 19.9896 Å, so 2θ = 4.42° and sin θ/λ = 0.0250 per Å. Each element's sum is over its atoms in the calculated cell of 36, and holds their phases and thermal factors.

| Element | f (electrons) | Sum, real part | Imaginary part |
| --- | --- | --- | --- |
| Br | 34.81 | −2.918 | −0.044 |
| Sm | 61.59 | −0.859 | 0.073 |
| Au | 78.70 | 5.862 | 0.672 |

Adding f times each sum gives |F| = 311.9 electrons. The line's strength is |F|² times the number of equivalent reflections, 2, times the Lorentz and polarisation factor (1 + cos²2θ)/(sin²θ·cos θ) = 1343.8. Neutrons have the same form without the factor 1 + cos²2θ.

#### Lines

From 2θ = 3.1° to 70°, 371 distinct reflections reach 1% of the strongest for X-rays or for neutrons. These are the 150 strongest. Reflections that overlap are listed apart.

| h k l | d (Å) | 2θ (°) | Equivalents | X-ray F (electrons) | X-ray strength (strongest = 100) | Neutron F (fm) | Neutron strength (strongest = 100) |
| --- | --- | --- | --- | --- | --- | --- | --- |
| 0 0 1 | 19.9896 | 4.42 | 2 | 311.9 | 100.0 | 24.7 | 100.0 |
| 0 0 2 | 9.9948 | 8.84 | 2 | 295.8 | 22.3 | 23.7 | 23.2 |
| 0 0 3 | 6.6632 | 13.28 | 2 | 219.4 | 5.4 | 19.3 | 6.8 |
| 1 0 0 | 6.4697 | 13.68 | 2 | 355.9 | 13.4 | 4.6 | 0.4 |
| 1 0 1 | 6.2993 | 14.05 | 2 | 260.0 | 6.8 | 6.6 | 0.7 |
| 1 0 −1 | 6.0209 | 14.70 | 2 | 136.8 | 1.7 | 14.3 | 3.1 |
| 1 0 −2 | 5.2497 | 16.88 | 2 | 209.2 | 3.0 | 19.9 | 4.5 |
| 0 0 4 | 4.9974 | 17.73 | 2 | 240.0 | 3.6 | 26.9 | 7.5 |
| 1 0 −3 | 4.4725 | 19.83 | 2 | 238.1 | 2.8 | 20.2 | 3.4 |
| 1 0 4 | 4.1113 | 21.60 | 2 | 138.0 | 0.8 | 30.8 | 6.7 |
| 0 0 5 | 3.9979 | 22.22 | 2 | 427.0 | 7.1 | 24.7 | 4.1 |
| 0 2 −1 | 3.8506 | 23.08 | 2 | 45.1 | 0.1 | 24.5 | 3.7 |
| 1 2 2 | 3.8314 | 23.20 | 2 | 54.2 | 0.1 | 26.7 | 4.4 |
| 1 0 −4 | 3.8152 | 23.30 | 2 | 273.4 | 2.6 | 43.5 | 11.6 |
| 0 2 2 | 3.8051 | 23.36 | 2 | 160.4 | 0.9 | 25.1 | 3.8 |
| 1 2 −1 | 3.7776 | 23.53 | 2 | 56.4 | 0.1 | 37.8 | 8.5 |
| 0 1 5 | 3.6909 | 24.09 | 2 | 249.7 | 2.1 | 34.3 | 6.7 |
| 0 2 −2 | 3.6058 | 24.67 | 2 | 201.8 | 1.3 | 39.6 | 8.6 |
| 1 2 3 | 3.5925 | 24.76 | 2 | 207.6 | 1.3 | 40.5 | 8.9 |
| 0 2 3 | 3.5440 | 25.11 | 2 | 88.2 | 0.2 | 58.2 | 17.9 |
| 1 0 5 | 3.5247 | 25.25 | 2 | 285.0 | 2.4 | 27.0 | 3.8 |
| 1 2 −2 | 3.5193 | 25.29 | 2 | 175.4 | 0.9 | 41.1 | 8.8 |
| 0 0 6 | 3.3316 | 26.74 | 2 | 332.3 | 2.9 | 39.2 | 7.2 |
| 0 2 4 | 3.2414 | 27.49 | 2 | 256.7 | 1.6 | 73.7 | 24.1 |
| 2 0 0 | 3.2349 | 27.55 | 2 | 14.8 | 0.0 | 68.9 | 21.0 |
| 2 0 1 | 3.2329 | 27.57 | 2 | 137.8 | 0.5 | 78.1 | 26.9 |
| 1 2 −3 | 3.2207 | 27.68 | 2 | 163.2 | 0.7 | 63.5 | 17.7 |
| 0 1 6 | 3.1630 | 28.19 | 2 | 221.1 | 1.2 | 29.2 | 3.6 |
| 2 0 −1 | 3.1552 | 28.26 | 2 | 103.3 | 0.3 | 49.3 | 10.2 |
| 1 1 −5 | 3.1336 | 28.46 | 2 | 143.4 | 0.5 | 36.5 | 5.5 |
| 1 0 6 | 3.0595 | 29.16 | 2 | 238.9 | 1.3 | 68.8 | 18.8 |
| 1 −2 0 | 3.0245 | 29.51 | 2 | 575.9 | 7.1 | 97.4 | 36.8 |
| 2 0 −2 | 3.0104 | 29.65 | 2 | 193.3 | 0.8 | 39.9 | 6.1 |
| 0 2 −4 | 3.0033 | 29.72 | 2 | 231.4 | 1.1 | 64.4 | 15.9 |
| 2 0 3 | 3.0024 | 29.73 | 2 | 209.5 | 0.9 | 59.7 | 13.6 |
| −1 2 1 | 3.0008 | 29.75 | 2 | 250.6 | 1.3 | 31.8 | 3.9 |
| 1 2 5 | 2.9986 | 29.77 | 2 | 370.2 | 2.9 | 78.6 | 23.6 |
| 2 2 1 | 2.9907 | 29.85 | 2 | 395.7 | 3.3 | 81.1 | 24.9 |
| 0 2 5 | 2.9394 | 30.38 | 2 | 246.5 | 1.2 | 51.5 | 9.7 |
| 1 2 −4 | 2.9226 | 30.56 | 2 | 390.4 | 3.0 | 63.3 | 14.5 |
| −1 2 2 | 2.9137 | 30.66 | 2 | 571.5 | 6.5 | 57.3 | 11.8 |
| 2 2 −1 | 2.8808 | 31.02 | 2 | 491.4 | 4.7 | 49.8 | 8.8 |
| 1 −2 2 | 2.8764 | 31.07 | 2 | 631.7 | 7.7 | 75.5 | 20.0 |
| 1 0 −6 | 2.8731 | 31.10 | 2 | 799.7 | 12.2 | 141.0 | 69.9 |
| 0 0 7 | 2.8557 | 31.30 | 2 | 264.0 | 1.3 | 30.8 | 3.3 |
| 2 2 3 | 2.8498 | 31.36 | 2 | 774.4 | 11.3 | 89.9 | 28.0 |
| 2 0 −3 | 2.8257 | 31.64 | 2 | 183.2 | 0.6 | 38.6 | 5.1 |
| −1 2 3 | 2.7785 | 32.19 | 2 | 361.6 | 2.3 | 35.0 | 4.0 |
| 1 1 −6 | 2.7572 | 32.45 | 2 | 183.2 | 0.6 | 32.7 | 3.5 |
| 2 2 −2 | 2.7488 | 32.55 | 2 | 446.0 | 3.5 | 44.1 | 6.3 |
| 1 −2 3 | 2.7303 | 32.78 | 2 | 275.4 | 1.3 | 32.0 | 3.3 |
| 1 0 7 | 2.6902 | 33.28 | 2 | 692.3 | 7.9 | 118.6 | 43.6 |
| 1 2 −5 | 2.6467 | 33.84 | 2 | 263.0 | 1.1 | 38.8 | 4.5 |
| 2 0 −4 | 2.6248 | 34.13 | 2 | 621.9 | 6.1 | 46.3 | 6.3 |
| 2 0 5 | 2.6153 | 34.26 | 2 | 452.0 | 3.2 | 27.5 | 2.2 |
| 1 −2 4 | 2.5613 | 35.01 | 2 | 456.5 | 3.1 | 82.8 | 19.4 |
| 2 2 5 | 2.5443 | 35.25 | 2 | 215.7 | 0.7 | 54.9 | 8.4 |
| 0 2 −6 | 2.4630 | 36.45 | 2 | 532.5 | 3.8 | 48.2 | 6.1 |
| 1 2 7 | 2.4620 | 36.46 | 2 | 647.8 | 5.7 | 59.3 | 9.2 |
| 2 3 1 | 2.4464 | 36.71 | 2 | 388.2 | 2.0 | 51.4 | 6.8 |
| −1 2 5 | 2.4395 | 36.81 | 2 | 252.1 | 0.8 | 42.4 | 4.6 |
| 2 3 2 | 2.4306 | 36.95 | 2 | 371.6 | 1.8 | 46.8 | 5.6 |
| 2 3 0 | 2.4259 | 37.03 | 2 | 405.1 | 2.2 | 52.2 | 6.9 |
| 2 2 −4 | 2.4178 | 37.16 | 2 | 411.1 | 2.2 | 57.9 | 8.5 |
| 0 2 7 | 2.4121 | 37.25 | 2 | 563.6 | 4.1 | 43.6 | 4.8 |
| 1 3 5 | 2.3986 | 37.46 | 2 | 274.0 | 1.0 | 37.1 | 3.4 |
| 2 3 3 | 2.3805 | 37.76 | 2 | 347.6 | 1.5 | 42.8 | 4.5 |
| 2 3 −1 | 2.3719 | 37.90 | 2 | 395.0 | 1.9 | 48.4 | 5.7 |
| 2 3 −2 | 2.2906 | 39.30 | 2 | 386.1 | 1.7 | 50.1 | 5.7 |
| 3 1 1 | 2.2644 | 39.78 | 2 | 249.8 | 0.7 | 36.1 | 2.9 |
| −1 3 1 | 2.2360 | 40.30 | 2 | 337.2 | 1.2 | 40.0 | 3.5 |
| −2 1 5 | 2.2176 | 40.65 | 2 | 243.6 | 0.6 | 38.6 | 3.2 |
| 1 −2 6 | 2.2139 | 40.72 | 2 | 556.0 | 3.3 | 48.3 | 5.0 |
| −1 3 2 | 2.2045 | 40.90 | 2 | 320.9 | 1.1 | 37.7 | 3.0 |
| 2 3 5 | 2.2041 | 40.91 | 2 | 313.5 | 1.0 | 37.1 | 2.9 |
| 2 3 −3 | 2.1904 | 41.18 | 2 | 286.9 | 0.9 | 42.9 | 3.9 |
| 1 0 9 | 2.1523 | 41.94 | 2 | 51.0 | 0.0 | 49.3 | 4.9 |
| 3 0 2 | 2.1424 | 42.15 | 2 | 390.2 | 1.5 | 48.7 | 4.8 |
| 3 0 3 | 2.0998 | 43.04 | 2 | 537.1 | 2.7 | 73.5 | 10.5 |
| 1 4 1 | 2.0929 | 43.19 | 2 | 880.6 | 7.2 | 141.4 | 38.6 |
| −2 1 6 | 2.0749 | 43.58 | 2 | 231.4 | 0.5 | 41.9 | 3.3 |
| 1 2 9 | 2.0466 | 44.22 | 2 | 144.0 | 0.2 | 43.4 | 3.5 |
| 0 2 −8 | 2.0462 | 44.23 | 2 | 291.7 | 0.8 | 61.6 | 7.0 |
| 3 0 4 | 2.0381 | 44.41 | 2 | 267.8 | 0.6 | 40.4 | 3.0 |
| −2 2 4 | 2.0196 | 44.84 | 2 | 335.1 | 1.0 | 56.6 | 5.8 |
| 3 2 5 | 2.0182 | 44.88 | 2 | 173.6 | 0.3 | 42.9 | 3.3 |
| 0 2 9 | 2.0079 | 45.12 | 2 | 216.6 | 0.4 | 54.3 | 5.3 |
| 3 0 −3 | 2.0070 | 45.14 | 2 | 421.1 | 1.5 | 62.5 | 7.0 |
| 3 2 −3 | 2.0009 | 45.29 | 2 | 307.6 | 0.8 | 54.6 | 5.3 |
| 3 0 5 | 1.9623 | 46.23 | 2 | 450.2 | 1.6 | 72.1 | 8.9 |
| 3 0 −4 | 1.9268 | 47.13 | 2 | 508.8 | 2.0 | 60.8 | 6.1 |
| 2 −2 6 | 1.8538 | 49.11 | 2 | 110.5 | 0.1 | 56.8 | 5.0 |
| 3 2 7 | 1.8427 | 49.42 | 2 | 61.0 | 0.0 | 50.1 | 3.9 |
| 3 0 −5 | 1.8397 | 49.51 | 2 | 229.6 | 0.4 | 46.9 | 3.4 |
| −2 2 6 | 1.8378 | 49.56 | 2 | 97.7 | 0.1 | 83.5 | 10.6 |
| 3 2 −5 | 1.8230 | 49.99 | 2 | 142.6 | 0.1 | 91.0 | 12.5 |
| 2 4 6 | 1.7963 | 50.79 | 2 | 36.8 | 0.0 | 49.1 | 3.5 |
| 3 0 7 | 1.7886 | 51.02 | 2 | 316.4 | 0.6 | 75.7 | 8.3 |
| −1 4 1 | 1.7665 | 51.71 | 2 | 3.6 | 0.0 | 68.2 | 6.6 |
| 1 −4 0 | 1.7658 | 51.73 | 2 | 42.4 | 0.0 | 59.7 | 5.1 |
| 2 −2 7 | 1.7593 | 51.93 | 2 | 103.3 | 0.1 | 79.5 | 8.9 |
| 3 2 8 | 1.7501 | 52.23 | 2 | 51.0 | 0.0 | 82.9 | 9.6 |
| 3 4 1 | 1.7481 | 52.29 | 2 | 80.1 | 0.0 | 71.8 | 7.2 |
| 3 4 2 | 1.7481 | 52.29 | 2 | 42.7 | 0.0 | 59.7 | 5.0 |
| 3 4 0 | 1.7349 | 52.72 | 2 | 123.0 | 0.1 | 52.3 | 3.8 |
| 1 2 11 | 1.7341 | 52.75 | 2 | 209.2 | 0.3 | 88.1 | 10.7 |
| 0 2 −10 | 1.7333 | 52.77 | 2 | 181.4 | 0.2 | 82.0 | 9.2 |
| 0 4 −5 | 1.7301 | 52.88 | 2 | 238.5 | 0.3 | 76.1 | 7.9 |
| −1 4 3 | 1.7276 | 52.96 | 2 | 220.3 | 0.3 | 51.1 | 3.6 |
| 2 4 7 | 1.7248 | 53.05 | 2 | 356.5 | 0.7 | 89.3 | 10.9 |
| 1 −4 2 | 1.7247 | 53.05 | 2 | 75.9 | 0.0 | 49.4 | 3.3 |
| 0 2 11 | 1.7044 | 53.74 | 2 | 92.7 | 0.0 | 74.3 | 7.4 |
| 3 −2 0 | 1.7017 | 53.83 | 2 | 299.8 | 0.5 | 83.5 | 9.3 |
| 3 −2 1 | 1.6995 | 53.91 | 2 | 155.3 | 0.1 | 81.5 | 8.8 |
| 0 4 7 | 1.6974 | 53.98 | 2 | 569.3 | 1.8 | 120.1 | 19.1 |
| −1 4 4 | 1.6907 | 54.21 | 2 | 256.4 | 0.4 | 48.1 | 3.0 |
| 3 3 −5 | 1.6882 | 54.29 | 2 | 288.6 | 0.5 | 51.1 | 3.4 |
| 4 2 1 | 1.6874 | 54.32 | 2 | 141.6 | 0.1 | 58.0 | 4.4 |
| 2 4 −5 | 1.6860 | 54.37 | 2 | 344.1 | 0.7 | 97.2 | 12.4 |
| 4 2 2 | 1.6855 | 54.39 | 2 | 305.2 | 0.5 | 103.1 | 13.9 |
| 2 −2 8 | 1.6662 | 55.07 | 2 | 195.1 | 0.2 | 53.4 | 3.7 |
| 0 0 12 | 1.6658 | 55.09 | 2 | 186.1 | 0.2 | 57.5 | 4.2 |
| 0 4 −6 | 1.6540 | 55.51 | 2 | 382.1 | 0.8 | 83.2 | 8.8 |
| 2 4 8 | 1.6498 | 55.67 | 2 | 283.5 | 0.4 | 80.3 | 8.1 |
| 2 0 −10 | 1.6447 | 55.85 | 2 | 210.3 | 0.2 | 52.5 | 3.5 |
| 2 0 11 | 1.6392 | 56.06 | 2 | 159.3 | 0.1 | 58.9 | 4.3 |
| 3 0 9 | 1.6105 | 57.15 | 2 | 393.7 | 0.8 | 52.4 | 3.3 |
| 4 0 −1 | 1.6023 | 57.47 | 2 | 359.4 | 0.6 | 69.6 | 5.8 |
| 4 0 3 | 1.6003 | 57.55 | 2 | 241.5 | 0.3 | 56.7 | 3.8 |
| 1 0 −12 | 1.5840 | 58.20 | 2 | 257.7 | 0.3 | 52.1 | 3.2 |
| −1 2 11 | 1.5739 | 58.60 | 2 | 529.9 | 1.3 | 60.6 | 4.3 |
| 2 2 −10 | 1.5668 | 58.90 | 2 | 535.8 | 1.3 | 60.3 | 4.2 |
| 4 0 −3 | 1.5447 | 59.82 | 2 | 117.4 | 0.1 | 63.0 | 4.5 |
| 1 −2 11 | 1.5419 | 59.94 | 2 | 481.7 | 1.0 | 62.6 | 4.4 |
| 2 2 12 | 1.5396 | 60.04 | 2 | 494.7 | 1.1 | 63.4 | 4.5 |
| 0 0 13 | 1.5377 | 60.13 | 2 | 582.8 | 1.5 | 90.8 | 9.2 |
| 2 1 −11 | 1.5273 | 60.58 | 2 | 241.8 | 0.3 | 51.4 | 2.9 |
| 3 0 −9 | 1.4908 | 62.22 | 2 | 212.6 | 0.2 | 54.9 | 3.2 |
| 4 4 −2 | 1.4404 | 64.66 | 2 | 370.4 | 0.5 | 63.0 | 4.0 |
| 2 −4 4 | 1.4382 | 64.77 | 2 | 535.7 | 1.1 | 88.6 | 7.9 |
| 2 0 −12 | 1.4366 | 64.85 | 2 | 146.1 | 0.1 | 54.2 | 2.9 |
| 2 0 13 | 1.4322 | 65.07 | 2 | 168.9 | 0.1 | 73.2 | 5.4 |
| −2 4 5 | 1.4254 | 65.42 | 2 | 453.5 | 0.8 | 62.8 | 3.9 |
| 4 4 6 | 1.4249 | 65.45 | 2 | 496.4 | 0.9 | 83.9 | 7.0 |
| 2 −2 11 | 1.4120 | 66.13 | 2 | 499.8 | 0.9 | 59.4 | 3.4 |
| 2 −4 6 | 1.3651 | 68.70 | 2 | 150.6 | 0.1 | 56.6 | 3.0 |
| 2 2 14 | 1.3567 | 69.19 | 2 | 276.6 | 0.2 | 59.2 | 3.2 |
| 4 4 8 | 1.3543 | 69.33 | 2 | 229.5 | 0.2 | 62.0 | 3.5 |
| 1 6 5 | 1.3477 | 69.72 | 2 | 216.1 | 0.1 | 57.8 | 3.0 |
| 2 6 −2 | 1.3432 | 69.98 | 2 | 289.4 | 0.3 | 74.5 | 5.0 |

### Limits

As a test, six supercells were drawn from the harmonic phonons' own distribution of displacements, with zero-point motion. This is the rms force that the harmonic constants miss in them, as a share of the whole, at the first of 100, 300 and 600 K where it passes 40%. The test's supercell is smaller than the phonons', and has harmonic constants of its own. A large share need not shift an element's mean frequency much.

| T (K) | All atoms of S8 | Br | Sm | Au |
| --- | --- | --- | --- | --- |
| 600 | 39% | 36% | 38% | 48% |

Texture, absorption, anomalous scattering and diffuse scattering are left out. The peaks' angles have no error bar, since the learned potential's relaxed structure is too far from DFT's for their lines to be compared. The neutron pattern is the nuclei's alone, with no magnetic lines. Neutrons are strongly absorbed by natural Sm, and that absorption is left out. For these phonons DFT's structure of S8 was relaxed afresh in the learned potential, which changed it by −4.4% in volume and up to 0.37 Å in an atom's place. Only the thermal motion and expansion come from the result, which can differ from the search's structure too. For Au in S8 48% of the rms force isn't harmonic at 600 K, so that element's motion is rough from there. No separate long-range electric term is added to the phonons, so the splitting of longitudinal from transverse optical modes is missing at Γ and rough near it.

## Local structure and the atoms' vibrations of polymorph S8

The phonons here are calculated in the learned interatomic potential that was used for the structure search.

Total scattering and X-ray absorption fine structure see distances between atoms, blurred by vibration. Neighbours tend to move together, so the blur is less than their separate motions would give. For two atoms joined by the unit vector d, the mean square relative displacement is σ² = d·U₁·d + d·U₂·d − 2⟨(d·u₁)(d·u₂)⟩, where U is an atom's own mean square displacement and the last term is summed over all the phonons with their phases.

### Polymorph S8

The phonons are the learned potential's, from a supercell of 1512 atoms and a mesh of 12×10×4 wave vectors. Distances are those of its static structure, with no thermal expansion.

#### Near contacts

Each row is a set of contacts that symmetry makes equal, in the first shell of its two elements. Two elements are listed if their shortest distance is within 1.25 times the larger of their nearest-neighbour distances. A shell ends at the widest gap in their distances that begins within 1.35 times the shortest. σ² is in Å². The last column is the share of the two atoms' separate motion at 300 K that their moving together removes.

| Pair | Length (Å) | In the primitive cell | σ² at 20 K | σ² at 100 K | σ² at 200 K | σ² at 300 K | σ² at 450 K | σ² at 600 K | Correlation |
| --- | --- | --- | --- | --- | --- | --- | --- | --- | --- |
| Br–Br | 3.187 | 1 | 0.0025 | 0.0032 | 0.0051 | 0.0073 | 0.0106 | 0.0141 | 71% |
| Sm–Br | 2.834 | 1 | 0.0020 | 0.0026 | 0.0041 | 0.0058 | 0.0085 | 0.0113 | 82% |
| Sm–Br | 2.846 | 1 | 0.0021 | 0.0028 | 0.0045 | 0.0064 | 0.0095 | 0.0125 | 83% |
| Sm–Br | 2.850 | 1 | 0.0021 | 0.0028 | 0.0046 | 0.0065 | 0.0096 | 0.0127 | 83% |
| Sm–Br | 2.855 | 1 | 0.0021 | 0.0027 | 0.0044 | 0.0063 | 0.0092 | 0.0122 | 82% |
| Sm–Br | 2.856 | 1 | 0.0021 | 0.0028 | 0.0045 | 0.0064 | 0.0094 | 0.0124 | 79% |
| Sm–Br | 2.859 | 1 | 0.0022 | 0.0028 | 0.0045 | 0.0065 | 0.0095 | 0.0126 | 79% |
| Sm–Br | 2.860 | 1 | 0.0021 | 0.0027 | 0.0044 | 0.0064 | 0.0093 | 0.0123 | 80% |
| Sm–Br | 2.863 | 1 | 0.0022 | 0.0028 | 0.0046 | 0.0066 | 0.0096 | 0.0127 | 79% |
| Sm–Br | 2.864 | 1 | 0.0022 | 0.0029 | 0.0047 | 0.0067 | 0.0099 | 0.0131 | 77% |
| Sm–Br | 2.867 | 1 | 0.0022 | 0.0029 | 0.0047 | 0.0067 | 0.0099 | 0.0131 | 79% |
| Sm–Br | 2.877 | 1 | 0.0022 | 0.0030 | 0.0049 | 0.0070 | 0.0102 | 0.0136 | 79% |
| Sm–Br | 2.878 | 1 | 0.0022 | 0.0030 | 0.0049 | 0.0070 | 0.0103 | 0.0137 | 77% |
| Sm–Br | 2.879 | 1 | 0.0022 | 0.0029 | 0.0048 | 0.0069 | 0.0101 | 0.0134 | 81% |
| Sm–Br | 2.892 | 1 | 0.0023 | 0.0032 | 0.0054 | 0.0078 | 0.0114 | 0.0151 | 74% |
| Sm–Br | 2.893 | 1 | 0.0023 | 0.0032 | 0.0053 | 0.0077 | 0.0113 | 0.0150 | 76% |
| Sm–Br | 2.895 | 1 | 0.0023 | 0.0032 | 0.0054 | 0.0078 | 0.0115 | 0.0152 | 73% |
| Sm–Br | 2.897 | 1 | 0.0023 | 0.0031 | 0.0052 | 0.0075 | 0.0111 | 0.0147 | 77% |
| Sm–Br | 2.898 | 1 | 0.0023 | 0.0032 | 0.0053 | 0.0076 | 0.0112 | 0.0149 | 77% |
| Sm–Br | 2.906 | 1 | 0.0025 | 0.0037 | 0.0064 | 0.0093 | 0.0137 | 0.0182 | 74% |
| Sm–Br | 2.913 | 1 | 0.0024 | 0.0034 | 0.0058 | 0.0084 | 0.0124 | 0.0164 | 77% |
| Sm–Br | 2.923 | 1 | 0.0023 | 0.0032 | 0.0054 | 0.0078 | 0.0115 | 0.0153 | 73% |
| Sm–Br | 2.924 | 1 | 0.0023 | 0.0032 | 0.0054 | 0.0078 | 0.0115 | 0.0153 | 74% |
| Sm–Br | 2.932 | 1 | 0.0023 | 0.0033 | 0.0055 | 0.0080 | 0.0117 | 0.0155 | 75% |
| Sm–Br | 2.934 | 1 | 0.0023 | 0.0033 | 0.0056 | 0.0081 | 0.0119 | 0.0157 | 74% |
| Sm–Br | 2.956 | 1 | 0.0025 | 0.0037 | 0.0063 | 0.0091 | 0.0135 | 0.0178 | 69% |
| Sm–Br | 2.963 | 1 | 0.0025 | 0.0038 | 0.0065 | 0.0094 | 0.0138 | 0.0184 | 67% |
| Sm–Br | 2.967 | 1 | 0.0024 | 0.0036 | 0.0061 | 0.0088 | 0.0130 | 0.0172 | 67% |
| Sm–Br | 2.969 | 1 | 0.0025 | 0.0038 | 0.0065 | 0.0094 | 0.0139 | 0.0185 | 65% |
| Sm–Br | 2.977 | 1 | 0.0025 | 0.0037 | 0.0063 | 0.0091 | 0.0134 | 0.0178 | 67% |
| Sm–Br | 2.981 | 1 | 0.0026 | 0.0040 | 0.0070 | 0.0101 | 0.0150 | 0.0199 | 65% |
| Sm–Br | 2.981 | 1 | 0.0026 | 0.0040 | 0.0068 | 0.0099 | 0.0147 | 0.0195 | 67% |
| Sm–Br | 2.981 | 1 | 0.0025 | 0.0037 | 0.0064 | 0.0093 | 0.0137 | 0.0181 | 67% |
| Sm–Br | 2.982 | 1 | 0.0024 | 0.0035 | 0.0060 | 0.0086 | 0.0128 | 0.0169 | 68% |
| Sm–Br | 2.983 | 1 | 0.0025 | 0.0038 | 0.0064 | 0.0093 | 0.0138 | 0.0183 | 67% |
| Sm–Br | 2.984 | 1 | 0.0026 | 0.0039 | 0.0068 | 0.0099 | 0.0146 | 0.0193 | 66% |
| Sm–Br | 2.987 | 1 | 0.0025 | 0.0038 | 0.0065 | 0.0095 | 0.0140 | 0.0186 | 65% |
| Sm–Br | 2.989 | 1 | 0.0026 | 0.0039 | 0.0067 | 0.0098 | 0.0145 | 0.0192 | 66% |
| Sm–Br | 2.996 | 1 | 0.0031 | 0.0052 | 0.0094 | 0.0138 | 0.0204 | 0.0271 | 50% |
| Sm–Br | 2.999 | 1 | 0.0026 | 0.0040 | 0.0068 | 0.0100 | 0.0147 | 0.0195 | 66% |
| Sm–Br | 3.003 | 1 | 0.0027 | 0.0041 | 0.0071 | 0.0103 | 0.0153 | 0.0203 | 65% |
| Sm–Br | 3.004 | 1 | 0.0027 | 0.0041 | 0.0071 | 0.0103 | 0.0152 | 0.0201 | 65% |
| Sm–Br | 3.006 | 1 | 0.0027 | 0.0041 | 0.0072 | 0.0105 | 0.0155 | 0.0206 | 64% |
| Sm–Br | 3.010 | 1 | 0.0027 | 0.0042 | 0.0073 | 0.0107 | 0.0158 | 0.0210 | 63% |
| Sm–Br | 3.025 | 1 | 0.0028 | 0.0045 | 0.0080 | 0.0116 | 0.0172 | 0.0229 | 60% |
| Sm–Br | 3.033 | 1 | 0.0027 | 0.0043 | 0.0075 | 0.0109 | 0.0161 | 0.0214 | 56% |
| Sm–Br | 3.045 | 1 | 0.0028 | 0.0044 | 0.0077 | 0.0113 | 0.0167 | 0.0222 | 57% |
| Sm–Br | 3.052 | 1 | 0.0029 | 0.0046 | 0.0081 | 0.0119 | 0.0176 | 0.0234 | 58% |
| Sm–Br | 3.070 | 1 | 0.0028 | 0.0048 | 0.0086 | 0.0126 | 0.0186 | 0.0247 | 53% |
| Sm–Br | 3.072 | 1 | 0.0029 | 0.0048 | 0.0086 | 0.0126 | 0.0186 | 0.0247 | 56% |
| Sm–Br | 3.107 | 1 | 0.0032 | 0.0055 | 0.0100 | 0.0146 | 0.0217 | 0.0289 | 49% |
| Sm–Br | 3.112 | 1 | 0.0034 | 0.0067 | 0.0122 | 0.0180 | 0.0268 | 0.0356 | 48% |
| Sm–Br | 3.135 | 1 | 0.0034 | 0.0062 | 0.0113 | 0.0166 | 0.0246 | 0.0328 | 45% |
| Sm–Br | 3.154 | 1 | 0.0040 | 0.0089 | 0.0167 | 0.0247 | 0.0368 | 0.0490 | 23% |
| Sm–Br | 3.157 | 1 | 0.0035 | 0.0067 | 0.0122 | 0.0180 | 0.0268 | 0.0357 | 39% |
| Sm–Br | 3.192 | 1 | 0.0038 | 0.0075 | 0.0138 | 0.0204 | 0.0304 | 0.0404 | 32% |
| Au–Br | 2.727 | 1 | 0.0026 | 0.0045 | 0.0079 | 0.0116 | 0.0172 | 0.0228 | 56% |
| Au–Br | 2.844 | 1 | 0.0035 | 0.0073 | 0.0135 | 0.0200 | 0.0298 | 0.0396 | 51% |
| Au–Br | 2.902 | 1 | 0.0059 | 0.0192 | 0.0375 | 0.0559 | 0.0837 | 0.1115 | 5% |
| Sm–Au | 3.003 | 1 | 0.0021 | 0.0041 | 0.0076 | 0.0111 | 0.0166 | 0.0220 | 65% |
| Sm–Au | 3.084 | 1 | 0.0026 | 0.0056 | 0.0106 | 0.0157 | 0.0234 | 0.0312 | 57% |
| Sm–Au | 3.086 | 1 | 0.0025 | 0.0055 | 0.0103 | 0.0153 | 0.0228 | 0.0303 | 56% |
| Sm–Au | 3.113 | 1 | 0.0024 | 0.0052 | 0.0097 | 0.0144 | 0.0214 | 0.0285 | 62% |
| Sm–Au | 3.136 | 1 | 0.0024 | 0.0052 | 0.0097 | 0.0144 | 0.0214 | 0.0285 | 48% |
| Sm–Au | 3.157 | 1 | 0.0024 | 0.0054 | 0.0100 | 0.0149 | 0.0222 | 0.0295 | 50% |
| Sm–Au | 3.278 | 1 | 0.0029 | 0.0076 | 0.0145 | 0.0215 | 0.0321 | 0.0428 | 38% |
| Sm–Au | 3.375 | 1 | 0.0034 | 0.0095 | 0.0183 | 0.0273 | 0.0408 | 0.0544 | 13% |
| Sm–Au | 3.390 | 1 | 0.0037 | 0.0110 | 0.0213 | 0.0317 | 0.0475 | 0.0633 | 20% |
| Sm–Au | 3.710 | 1 | 0.0036 | 0.0102 | 0.0197 | 0.0293 | 0.0438 | 0.0584 | 19% |
| Au–Au | 2.627 | 1 | 0.0012 | 0.0016 | 0.0026 | 0.0038 | 0.0055 | 0.0073 | 95% |
| Au–Au | 2.646 | 1 | 0.0012 | 0.0017 | 0.0029 | 0.0042 | 0.0062 | 0.0082 | 84% |
| Au–Au | 2.647 | 1 | 0.0013 | 0.0020 | 0.0034 | 0.0049 | 0.0073 | 0.0097 | 81% |
| Au–Au | 2.662 | 1 | 0.0013 | 0.0019 | 0.0033 | 0.0048 | 0.0070 | 0.0093 | 83% |
| Au–Au | 2.685 | 1 | 0.0014 | 0.0022 | 0.0038 | 0.0055 | 0.0081 | 0.0108 | 83% |
| Au–Au | 2.704 | 1 | 0.0015 | 0.0026 | 0.0046 | 0.0068 | 0.0100 | 0.0133 | 89% |
| Au–Au | 2.725 | 1 | 0.0016 | 0.0028 | 0.0050 | 0.0074 | 0.0109 | 0.0145 | 72% |
| Au–Au | 2.755 | 1 | 0.0017 | 0.0032 | 0.0058 | 0.0085 | 0.0127 | 0.0169 | 80% |
| Au–Au | 2.780 | 1 | 0.0018 | 0.0035 | 0.0065 | 0.0096 | 0.0143 | 0.0190 | 79% |
| Au–Au | 2.796 | 1 | 0.0018 | 0.0035 | 0.0064 | 0.0094 | 0.0140 | 0.0186 | 66% |
| Au–Au | 2.803 | 1 | 0.0018 | 0.0035 | 0.0063 | 0.0093 | 0.0139 | 0.0185 | 66% |
| Au–Au | 2.823 | 1 | 0.0020 | 0.0041 | 0.0075 | 0.0112 | 0.0166 | 0.0221 | 74% |

Where a shell is narrow, a measurement sees its thermal σ² and the static variance of its lengths added together. By kind, and split at any gap of over 0.2 Å, these are:

| Pair | Contacts in the primitive cell | Mean length (Å) | Static variance (Å²) | Thermal σ² at 20 K (Å²) | At 300 K | Range of lengths (Å) | Range of σ² at 300 K |
| --- | --- | --- | --- | --- | --- | --- | --- |
| Br–Br | 1 | 3.187 | 0.0000 | 0.0025 | 0.0073 | 3.187 to 3.187 | 0.0073 to 0.0073 |
| Sm–Br | 55 | 2.965 | 0.0078 | 0.0026 | 0.0099 | 2.834 to 3.192 | 0.0058 to 0.0247 |
| Au–Br | 3 | 2.824 | 0.0053 | 0.0040 | 0.0292 | 2.727 to 2.902 | 0.0116 to 0.0559 |
| Sm–Au from 3.00 Å | 9 | 3.180 | 0.0165 | 0.0027 | 0.0185 | 3.003 to 3.390 | 0.0111 to 0.0317 |
| Sm–Au from 3.71 Å | 1 | 3.710 | 0.0000 | 0.0036 | 0.0293 | 3.710 to 3.710 | 0.0293 to 0.0293 |
| Au–Au | 12 | 2.721 | 0.0044 | 0.0015 | 0.0071 | 2.627 to 2.823 | 0.0038 to 0.0112 |

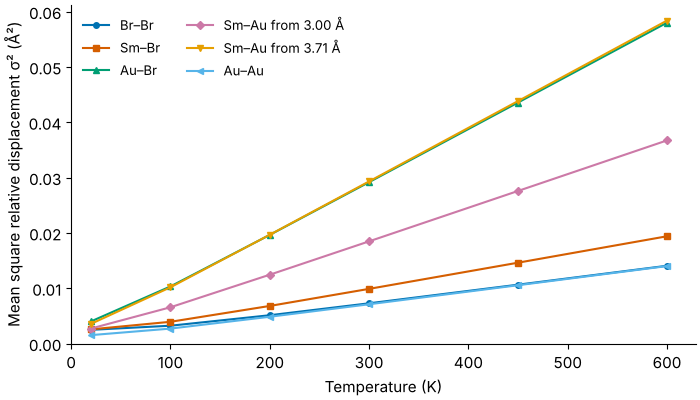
The mean σ² of each kind of near contact in S8. A stiff bond has a small value that rises slowly.

#### Pair distribution

Every pair within 13.5 Å adds a Gaussian of variance σ² at its distance. With ρᵢⱼ(r) the pairs of two elements per Å and per atom, each counted from both of its atoms, ρ the atoms per Å³ and w an element's weight, G(r) = Σ wᵢ·wⱼ·ρᵢⱼ(r)/(⟨w⟩²·r) − 4πr·ρ. Here ρ = 1/28.302. For X-rays w is taken as the atomic number, and for neutrons it is the natural element's scattering length in pymatgen's table. At 300 K, in 1/Å²:

| r (Å) | X-rays | neutrons |
| --- | --- | --- |
| 1.20 | −0.53 | −0.53 |
| 1.30 | −0.58 | −0.58 |
| 1.40 | −0.62 | −0.62 |
| 1.50 | −0.67 | −0.67 |
| 1.60 | −0.71 | −0.71 |
| 1.70 | −0.75 | −0.75 |
| 1.80 | −0.80 | −0.80 |
| 1.90 | −0.84 | −0.84 |
| 2.00 | −0.89 | −0.89 |
| 2.10 | −0.93 | −0.93 |
| 2.20 | −0.98 | −0.98 |
| 2.30 | −1.02 | −1.02 |
| 2.40 | −1.06 | −1.05 |
| 2.50 | −0.90 | −0.95 |
| 2.60 | 0.59 | 0.11 |
| 2.70 | 1.70 | 0.79 |
| 2.80 | 2.15 | 0.40 |
| 2.90 | 2.80 | 0.01 |
| 3.00 | 2.21 | −0.33 |
| 3.10 | 1.18 | −0.41 |
| 3.20 | 0.37 | −0.23 |
| 3.30 | −0.07 | 0.08 |
| 3.40 | −0.20 | 0.60 |
| 3.50 | −0.16 | 1.27 |
| 3.60 | −0.14 | 1.66 |
| 3.70 | −0.20 | 1.65 |
| 3.80 | −0.24 | 1.55 |
| 3.90 | −0.12 | 1.44 |
| 4.00 | 0.16 | 1.24 |
| 4.10 | 0.25 | 0.92 |
| 4.20 | −0.07 | 0.44 |
| 4.30 | −0.38 | −0.11 |
| 4.40 | −0.57 | −0.56 |
| 4.50 | −0.60 | −0.77 |
| 4.60 | −0.56 | −0.84 |
| 4.70 | −0.42 | −0.92 |
| 4.80 | −0.08 | −0.99 |
| 4.90 | 0.28 | −1.03 |
| 5.00 | 0.39 | −1.02 |
| 5.10 | 0.29 | −0.89 |
| 5.20 | 0.17 | −0.63 |
| 5.30 | 0.02 | −0.34 |
| 5.40 | −0.07 | 0.10 |
| 5.50 | 0.04 | 0.83 |
| 5.60 | 0.01 | 1.18 |
| 5.70 | −0.28 | 0.70 |
| 5.80 | −0.59 | −0.09 |
| 5.90 | −0.71 | −0.62 |
| 6.00 | −0.61 | −0.82 |
| 6.10 | −0.39 | −0.82 |
| 6.20 | −0.05 | −0.71 |
| 6.30 | 0.48 | −0.44 |
| 6.40 | 1.08 | 0.03 |
| 6.50 | 1.45 | 0.63 |
| 6.60 | 1.52 | 1.26 |
| 6.70 | 1.41 | 1.75 |
| 6.80 | 1.13 | 1.82 |
| 6.90 | 0.57 | 1.37 |
| 7.00 | −0.13 | 0.65 |
| 7.10 | −0.69 | 0.03 |
| 7.20 | −0.94 | −0.33 |
| 7.30 | −0.83 | −0.43 |
| 7.40 | −0.47 | −0.37 |
| 7.50 | −0.09 | −0.28 |
| 7.60 | 0.06 | −0.26 |
| 7.70 | −0.08 | −0.36 |
| 7.80 | −0.33 | −0.49 |
| 7.90 | −0.49 | −0.56 |
| 8.00 | −0.42 | −0.52 |

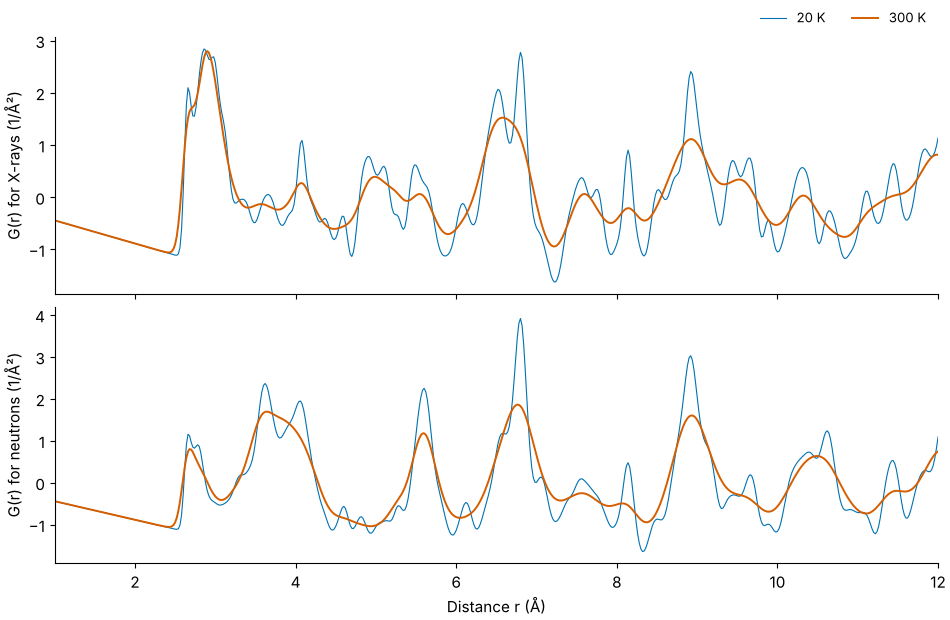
The reduced pair distribution function of S8 at 20 and 300 K, weighted for X-rays and for neutrons. The peaks' widths come from harmonic vibration alone, with no instrument's blur.

#### Kinetic energies and isotopes

An atom's kinetic energy K is half of its share of every mode's energy, and its mean force constant is its mass times its mean square angular frequency. K exceeds the classical 3kT/2 by an amount that, when hot, goes as the force constant over the mass, so among one element's sites the stiffest draws the heavy isotopes most. Modes too soft to count elsewhere are given their classical energy here. For a nominal isotope one unit heavier than the element's mean mass m, whether or not it has one, ln β = (K/kT − 3/2)/(m + 1), to first order in the mass. For the first site below at 300 K that is (39.800/25.852 − 1.5)/(79.90 + 1) = 0.49×10⁻³. Between two phases at equilibrium the difference of their 1000 ln β is the vibrational part of the fractionation, per thousand. In the heaviest elements the nucleus's size matters more.

| Element | Atoms | Nearest neighbour (Å) | K at 20 K (meV) | K at 300 K | K at 600 K | Force constant (N/m) | 1000 ln β at 300 K | At 600 K |
| --- | --- | --- | --- | --- | --- | --- | --- | --- |
| Br | 1 | 2.934 | 10.470 | 39.800 | 78.070 | 65 | 0.49 | 0.12 |
| Br | 1 | 2.932 | 10.585 | 39.821 | 78.080 | 67 | 0.50 | 0.13 |
| Br | 1 | 2.924 | 10.376 | 39.779 | 78.059 | 64 | 0.48 | 0.12 |
| Br | 1 | 2.727 | 8.897 | 39.547 | 77.942 | 49 | 0.37 | 0.09 |
| Br | 1 | 2.844 | 10.571 | 39.855 | 78.098 | 69 | 0.52 | 0.13 |
| Br | 1 | 2.864 | 10.448 | 39.801 | 78.070 | 65 | 0.49 | 0.12 |
| Br | 1 | 2.895 | 9.717 | 39.672 | 78.005 | 57 | 0.43 | 0.11 |
| Br | 1 | 2.877 | 10.355 | 39.794 | 78.067 | 65 | 0.49 | 0.12 |
| Br | 1 | 2.923 | 10.375 | 39.771 | 78.055 | 63 | 0.47 | 0.12 |
| Br | 1 | 2.969 | 11.408 | 40.029 | 78.186 | 80 | 0.60 | 0.15 |
| Br | 1 | 2.834 | 9.525 | 39.738 | 78.039 | 61 | 0.46 | 0.12 |
| Br | 1 | 2.892 | 10.785 | 39.916 | 78.129 | 73 | 0.54 | 0.14 |
| Br | 1 | 2.984 | 10.049 | 39.721 | 78.030 | 60 | 0.45 | 0.11 |
| Br | 1 | 2.863 | 10.152 | 39.778 | 78.059 | 64 | 0.48 | 0.12 |
| Br | 1 | 2.967 | 10.917 | 39.895 | 78.118 | 71 | 0.53 | 0.13 |
| Br | 1 | 2.846 | 10.124 | 39.776 | 78.058 | 64 | 0.48 | 0.12 |
| Br | 1 | 3.006 | 10.580 | 39.823 | 78.081 | 67 | 0.50 | 0.13 |
| Br | 1 | 2.981 | 11.049 | 39.927 | 78.134 | 73 | 0.55 | 0.14 |
| Br | 1 | 2.963 | 10.015 | 39.715 | 78.027 | 60 | 0.45 | 0.11 |
| Br | 1 | 2.856 | 10.331 | 39.810 | 78.075 | 66 | 0.49 | 0.12 |
| Br | 1 | 2.977 | 10.757 | 39.859 | 78.100 | 69 | 0.52 | 0.13 |
| Br | 1 | 2.850 | 10.067 | 39.765 | 78.052 | 63 | 0.47 | 0.12 |
| Sm | 1 | 2.897 | 9.739 | 39.731 | 78.036 | 115 | 0.24 | 0.06 |
| Sm | 1 | 2.856 | 9.725 | 39.752 | 78.046 | 117 | 0.25 | 0.06 |
| Sm | 1 | 2.859 | 9.578 | 39.720 | 78.030 | 113 | 0.24 | 0.06 |
| Sm | 1 | 2.846 | 10.024 | 39.828 | 78.085 | 126 | 0.27 | 0.07 |
| Sm | 1 | 2.906 | 9.405 | 39.662 | 78.000 | 106 | 0.23 | 0.06 |
| Sm | 1 | 2.834 | 9.900 | 39.805 | 78.073 | 123 | 0.26 | 0.07 |
| Sm | 1 | 2.864 | 9.493 | 39.677 | 78.008 | 108 | 0.23 | 0.06 |
| Sm | 1 | 2.860 | 9.521 | 39.738 | 78.039 | 115 | 0.25 | 0.06 |
| Au | 1 | 2.647 | 8.102 | 39.494 | 77.916 | 113 | 0.14 | 0.04 |
| Au | 1 | 2.646 | 8.406 | 39.551 | 77.945 | 122 | 0.15 | 0.04 |
| Au | 1 | 2.627 | 7.508 | 39.375 | 77.856 | 94 | 0.12 | 0.03 |
| Au | 1 | 2.685 | 7.658 | 39.373 | 77.855 | 93 | 0.12 | 0.03 |
| Au | 1 | 2.646 | 7.645 | 39.414 | 77.876 | 100 | 0.12 | 0.03 |
| Au | 1 | 2.627 | 8.593 | 39.588 | 77.963 | 127 | 0.16 | 0.04 |

### Limits

As a test, six supercells were drawn from the harmonic phonons' own distribution of displacements, with zero-point motion. This is the rms force that the harmonic constants miss in them, as a share of the whole, at the first of 100, 300 and 600 K where it passes 40%. The test's supercell is smaller than the phonons', and has harmonic constants of its own. A large share need not shift an element's mean frequency much.

| T (K) | All atoms of S8 | Br | Sm | Au |
| --- | --- | --- | --- | --- |
| 600 | 39% | 36% | 38% | 48% |

The motion is harmonic, so the peaks are symmetric. These values have no error bar of their own. For these phonons DFT's structure of S8 was relaxed afresh in the learned potential, which changed it by −4.4% in volume and up to 0.37 Å in an atom's place. The phonons are those of the result, which can differ from the search's structure too. The potential has no spins, so magnetic order, its heat capacity and its coupling to the lattice are left out. For Au in S8 48% of the rms force isn't harmonic at 600 K, so that element's motion is rough from there. No separate long-range electric term is added to the phonons, so the splitting of longitudinal from transverse optical modes is missing at Γ and rough near it. The Au–Br shell has no clear end, as the next distance after 2.902 Å is 3.087 Å. A shell ends at the widest gap in its distances that begins within 1.35 times the shortest. For loose contacts a small change of structure can move that end far, so their counts and means can't be compared between polymorphs. The Br–Br contacts stop at 3.187 Å, and the next is at 3.282 Å. Neutrons are strongly absorbed by natural Sm, and that absorption is left out.
